# Simulated properties of Sc5Sb2H21, polymorph S3 (part 3 of 3)

The nominal charges in Sc5Sb2H21 are Sc +3, Sb +3 and H -1. A structure search gave the polymorphs and their orderings their names. “The learned potential” is the interatomic potential of that search. PET-MAD and PET-OMat are open learned potentials, and are named wherever they're used. These logs supplement a report on the compound, whose other calculations supply the inputs that aren't derived here.

## Surface energies, cleavage and equilibrium shape of Sc₅Sb₂H₂₁, polymorph S3

### Set-up

The slabs are cut from polymorph S3, as DFT relaxed it. Miller indices refer to the conventional P1 cell with a = 6.473, b = 6.858 and c = 15.408 Å, α = 81.1°, β = 88.9° and γ = 76.4°.

A face's energy γ is what it costs to make a unit of its area, found from a slab with two faces: γ = (E_slab − N e_crystal)/2A, where the slab has N atoms and A is the area of one side. It sets which faces a crystal shows, where it cleaves, and how much small particles or thin films pay for their surface.

The many faces and cuts are ranked first in PET-MAD, an open machine-learned potential trained on r²SCAN, with the D3 dispersion correction added. The faces tried are the lattice's densest planes and those whose planes of atoms lie furthest apart. Each is cut between every two planes of atoms, through a plane whose atoms can be shared between the two sides, and along the path that breaks the weakest bonds, which needn't be flat. Every slab has the crystal's own composition. The lowest cuts are relaxed with their middle held, first in their own symmetry and then after a random shake of 0.1 Å.

### The ranking in PET-MAD

| Face | Spacing of lattice planes (Å) | Widest empty space between planes of atoms (Å) | Faces of its kind, with their opposites |
| --- | --- | --- | --- |
| (001) | 15.22 | 1.33 | 2 |
| (010) | 6.59 | 0.72 | 2 |
| (011) | 6.42 | 0.79 | 2 |
| (100) | 6.29 | 0.35 | 2 |
| (1 0 −1) | 5.85 | 0.52 | 2 |
| (101) | 5.78 | 0.43 | 2 |
| (0 1 −1) | 5.73 | 0.48 | 2 |
| (012) | 5.41 | 0.62 | 2 |
| (110) | 5.20 | 0.30 | 2 |
| (111) | 5.09 | 0.36 | 2 |

For the cuts that were relaxed the program returned the following, with energies in J/m². Each relaxation has at most 90 steps, and a shake is kept only if it gains over 0.02 J/m² and 4%. A result is rejected if an atom moves over 3 Å, atoms come too close, the slab swells by 2.4 Å or its surface energy falls below −0.03 J/m², which may also drop a real reconstruction. Broken bonds are counted for one surface cell, whose area is given. A bond's cutoff is put in the widest gap among that pair's distances in the crystal, between 1.15 and 1.4 times the shortest, which gives 2.46 Å for Sc–H, 3.81 Å for Sb–Sb and 3.75 Å for Sb–Sc.

| Face | Atoms | Area (Å²) | Like sides | Broken bonds | Largest move (Å) | As cut | Relaxed | Shaken |
| --- | --- | --- | --- | --- | --- | --- | --- | --- |
| (001) | 56 | 43.2 | no | none | 1.41 | 0.065 | 0.040 | 0.040 |
| (001) | 56 | 43.2 | no | none | 1.18 | 0.057 | 0.043 | 0.042 |
| (001) | 56 | 43.2 | no | none | 1.47 | 0.078 | 0.046 | 0.041 |
| (001) | 56 | 43.2 | no | none | 1.13 | 0.084 | 0.070 | 0.052 |
| (0 1 −1) | 112 | 114.6 | no | 9 Sc–H, 4 Sb–Sc | 1.91 | 0.669 | 0.506 | 0.504 |
| (0 1 −1) | 112 | 114.6 | no | 10 Sc–H, 6 Sb–Sc | 2.73 | 0.741 | 0.563 | 0.530 |
| (010) | 112 | 99.7 | no | 6 Sc–H, 4 Sb–Sc | 0.98 | 0.733 | 0.543 | 0.540 |
| (010) | 112 | 99.7 | no | 7 Sc–H, 4 Sb–Sc | 2.48 | 0.914 | 0.563 | 0.560 |
| (111) | 112 | 129.0 | no | 14 Sc–H, 4 Sb–Sc, 2 Sb–Sb | 2.05 | 0.850 | 0.608 | 0.591 |
| (1 0 −1) | 112 | 112.2 | no | 2 Sb–Sb, 4 Sb–Sc, 12 Sc–H | 1.99 | 0.985 | 0.664 | rejected |
| (110) | 112 | 126.3 | no | 14 Sc–H, 2 Sb–Sb, 4 Sb–Sc | 2.05 | 0.989 | 0.665 | 0.655 |
| (110) | 112 | 126.3 | no | 2 Sb–Sb, 4 Sb–Sc, 15 Sc–H | 2.67 | 1.141 | 0.712 | 0.667 |
| (012) | 112 | 121.4 | no | 7 Sc–H, 8 Sb–Sc | 1.19 | 0.866 | 0.686 | 0.686 |
| (011) | 112 | 102.4 | no | 7 Sc–H, 8 Sb–Sc | 2.51 | 1.039 | 0.690 | 0.682 |
| (111) | 112 | 129.0 | no | 14 Sc–H, 4 Sb–Sc, 2 Sb–Sb | 1.95 | 0.934 | 0.694 | rejected |
| (101) | 112 | 113.7 | no | 11 Sc–H, 4 Sb–Sc, 2 Sb–Sb | 1.74 | 0.948 | 0.695 | 0.682 |
| (011) | 112 | 102.4 | no | 7 Sc–H, 8 Sb–Sc | 2.40 | 1.044 | 0.696 | 0.688 |
| (012) | 112 | 121.4 | no | 7 Sc–H, 8 Sb–Sc | 2.24 | 0.891 | 0.710 | 0.709 |
| (1 0 −1) | 112 | 112.2 | no | 12 Sc–H, 4 Sb–Sc, 2 Sb–Sb | 1.32 | 1.018 | 0.715 | 0.688 |
| (100) | 112 | 104.4 | no | 11 Sc–H, 4 Sb–Sc, 2 Sb–Sb | 2.04 | 0.961 | 0.730 | 0.725 |
| (100) | 112 | 104.4 | no | 13 Sc–H, 4 Sb–Sc, 2 Sb–Sb | 1.42 | 1.081 | 0.793 | 0.754 |
| (101) | 112 | 113.7 | no | 2 Sb–Sb, 5 Sb–Sc, 13 Sc–H | 2.09 | 1.044 | 0.795 | 0.759 |

A face's best cut is its lowest, though a tie within 5% goes to one with like sides, and then to the one with fewest atoms. The whole ranking took 20 minutes on a machine with 16 CPU cores.

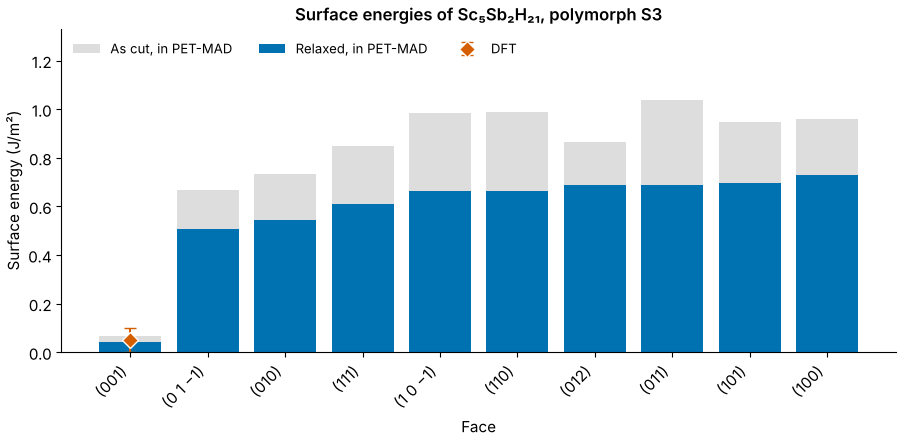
The energy of each face's best cut, before and after relaxing in PET-MAD, and in DFT for the faces that were run there, with their numerical errors where those are larger than the markers.

### The equilibrium shape

By Wulff's construction, the shape of least surface energy for its volume has each face at a distance from the centre in proportion to its γ. A face whose plane lies outside the others' doesn't appear. Where a slab's sides differ, both get their mean energy.

| Face | γ (J/m²) | Share of the area |
| --- | --- | --- |
| (001) | 0.040 | 88% |
| (0 1 −1) | 0.506 | none |
| (010) | 0.543 | 5% |
| (111) | 0.608 | 3% |
| (1 0 −1) | 0.664 | 3% |
| (110) | 0.665 | none |
| (012) | 0.686 | none |
| (011) | 0.690 | none |
| (101) | 0.695 | none |
| (100) | 0.730 | under 1% |

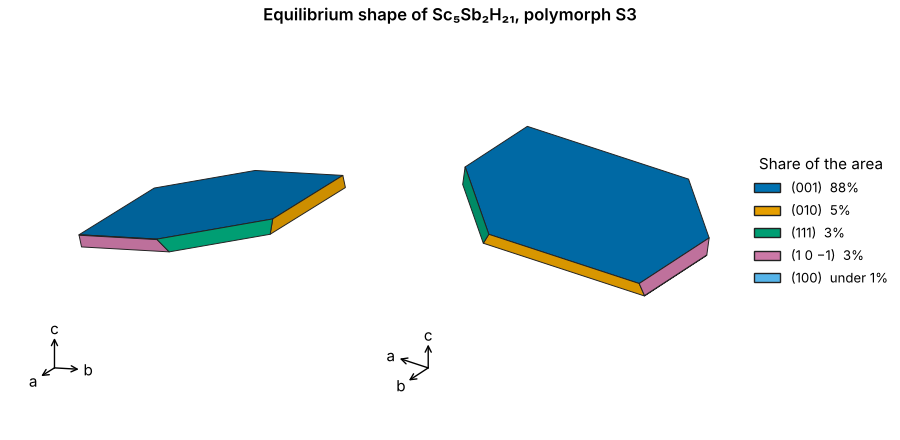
The equilibrium shape by Wulff's construction from PET-MAD's surface energies, seen from two directions. Faces that symmetry makes equal share a colour with their opposites, and the arrows are the cell's edges.

The mean over the area is Σ share × γ = 0.107 J/m², and the faces' spread about it is 170% of that. With the distances in units of γ, the shape has an area of 3.094 and a volume of 0.1102, so its shape factor A/V^(2/3) is 13.46, against (36π)^(1/3) = 4.84 for a sphere. The crystal has 11.73 Å³ an atom, so a particle whose volume is that of a cube of side L has a surface energy per atom of 6.67 meV/Å² × 13.46 × 11.73 Å³/L, which is 21 meV for 5 nm, 5 meV for 20 nm and 1 meV for 100 nm.

### Slabs in DFT

The face (001) is calculated in r²SCAN+rVV10, in VASP with a 600 eV cutoff. Each run starts from PET-MAD's slab. After each DFT point, the next geometry is the least of PET-MAD's energy with its slope corrected to DFT's forces, within 0.2 Å.

#### The (001) face

The slab has 56 atoms in 1 repeat of the crystal, and as cut is 14.0 Å thick between its outermost atoms, with 14.9 Å of vacuum. Its surface cell is 6.473 by 6.858 Å at 76.4°, with an area of 43.15 Å², and its k-mesh is 4×4×1. The cut breaks no bond of the crystal's first shells. For speed the projectors are applied in real space, here and in the crystal's run. Its two sides differ, so a dipole correction is applied, and the energy is the mean of the two. The 22 atoms nearest the middle are held.

The crystal itself is calculated first, in a cell with the same surface vectors and a 4×4×2 mesh, so that errors of the mesh cancel. VASP printed:

```
  FREE ENERGIE OF THE ION-ELECTRON SYSTEM (eV)
  ---------------------------------------------------
  free  energy   TOTEN  =      -401.09393848 eV

  energy  without entropy=     -401.09393848  energy(sigma->0) =     -401.09393848

 POSITION                                       TOTAL-FORCE (eV/Angst)
 -----------------------------------------------------------------------------------
      3.82781      6.57934      2.73962        -0.000526     -0.001152      0.000816
      3.84367      1.00639      5.53617        -0.000148      0.000656      0.000836
      2.09839      4.65074      4.50551         0.001417      0.000382      0.000242
      1.07655      2.52306     14.50510        -0.004794      0.003656      0.000003
      5.36907      5.21806      2.58781        -0.000230     -0.000342      0.000383
      1.50324      2.00702     11.48095        -0.000010      0.008961      0.000960
      3.84414      4.48461      5.80195        -0.000580     -0.003506      0.000946
      7.46449      6.70861     14.11542        -0.000157     -0.002337      0.004834
      3.84098      0.84712      3.40728        -0.000670     -0.001146      0.000817
      0.93845      3.23357      9.21224        -0.011303      0.004470      0.002546
      2.39263      5.46779     11.76888        -0.000678     -0.001355     -0.000889
      2.15652      2.54835      5.84699        -0.000211     -0.001263      0.001124
      7.45943      6.92682     13.40232        -0.000171      0.001832     -0.004881
      5.39497      3.90444      7.41231         0.001504     -0.004347     -0.002007
      1.44917      2.71026     11.72178        -0.000113     -0.010003     -0.001943
      6.73790      3.56847      9.09579         0.015132     -0.007731     -0.002030
      3.86235      2.73324      4.46253        -0.000606     -0.000198      0.001980
      2.17374      5.69595     11.09376        -0.000193     -0.001276      0.000793
      2.32715      3.92287      7.41350        -0.000978     -0.000131     -0.001274
      3.82510      6.09750      0.66770        -0.001320     -0.001658     -0.000199
      0.50562      3.02375     14.55308         0.002562     -0.003538     -0.000375
      7.10273      6.57819      2.86307        -0.000160     -0.002839     -0.000024
      0.62911      1.03321      5.57556         0.000272     -0.000088      0.002022
      3.82430      6.20500      4.91536        -0.001030     -0.001102     -0.001901
      3.92999      2.43779     14.51604        -0.004075     -0.002583     -0.000564
      2.32830      5.26804      2.56691        -0.000602     -0.000313      0.000632
      6.35683      8.19888     11.37892         0.000448     -0.000087     -0.001471
      5.60394      4.59655      4.47030        -0.000622      0.000503      0.000864
      4.27108      6.97844     13.13741        -0.002318     -0.002671      0.009343
      0.62781      0.98610      3.28922         0.000218      0.001145     -0.001649
      3.84826      3.33131      9.83433        -0.002411      0.031015     -0.011662
      5.95816      4.96869     12.18360        -0.015966     -0.009695     -0.013874
      7.11198      6.21674      5.05428        -0.000132     -0.000471     -0.000637
      4.14354      6.85077     13.86135         0.002267      0.001912     -0.009825
      7.10259      4.51903      6.24142        -0.000050     -0.001536      0.001210
      4.60573      1.99052     11.95055        -0.001535      0.000318      0.001048
      3.81172      4.04562      9.60961         0.003252     -0.031709      0.012376
      0.61455      2.78899      4.19115         0.000328     -0.000489     -0.000984
      5.50079      4.65911     11.68328         0.016348      0.006103      0.018155
      5.55445      2.52748      5.85553        -0.000460     -0.002804      0.001909
      7.10301      5.62659      1.13260        -0.000649     -0.000584     -0.000230
      4.55380      2.86947     14.54473         0.002319      0.001879     -0.000714
      3.85349      2.67597      6.74302         0.000238      0.000652      0.013924
      3.84140      4.54857      3.61270        -0.001232      0.000097      0.001230
      5.44015      6.79871      1.60630        -0.000601     -0.002054     -0.011375
      5.49822      5.65002      6.15121         0.001074      0.002160      0.009483
      2.21831      1.47244      4.23044         0.002028      0.003171     -0.005611
      0.61828      2.70553      7.01657         0.003557      0.003535      0.008409
      7.09968      4.55154      3.09008        -0.000487      0.002023     -0.002341
      2.24483      6.86014      1.56927         0.001802     -0.004178     -0.008994
      2.20829      5.67706      6.21249         0.003232     -0.002871      0.005915
      5.49219      1.44515      4.23336         0.001065      0.002439     -0.006047
      4.02068      7.13427      8.31355        -0.003679      0.013655      0.010208
      2.42240      2.75501      1.38998         0.009153      0.006339     -0.015979
      6.89135      7.13411      8.35965        -0.000275      0.001952      0.009219
      5.30206      2.73024      1.38100        -0.009247      0.007201     -0.014744
 -----------------------------------------------------------------------------------
    total drift:                                0.007075      0.002911      0.008730
```

Its 56 atoms have −401.0939 eV, or −7.16239 eV each, and its largest force is 0.034 eV/Å. Those leftover forces are taken off the slab's, and the work that they do is added back to its energy, so that only the face moves the atoms.

The slab's point 1:

```
       N       E                     dE             d eps       ncg     rms          rms(c)
DAV:   1    -0.400980576466E+03   -0.40098E+03   -0.53909E+00  5736   0.132E+01    0.238E+00
DAV:   2    -0.400863705811E+03    0.11687E+00   -0.41918E-01  6720   0.215E+01    0.169E+00
DAV:   3    -0.400774574342E+03    0.89131E-01   -0.34260E-01  6712   0.250E+01    0.555E-01
DAV:   4    -0.400784513929E+03   -0.99396E-02   -0.15197E-01  6720   0.384E+00    0.431E-01
DAV:   5    -0.400785609983E+03   -0.10961E-02   -0.12288E-02  6720   0.104E+00    0.352E-01
DAV:   6    -0.400785056511E+03    0.55347E-03   -0.53231E-03  6584   0.149E+00    0.123E-01
DAV:   7    -0.400784698686E+03    0.35782E-03   -0.31192E-03  6464   0.352E-01    0.680E-02
DAV:   8    -0.400784728242E+03   -0.29556E-04   -0.58866E-04  5952   0.165E-01    0.618E-02
DAV:   9    -0.400784797042E+03   -0.68800E-04   -0.30167E-04  5192   0.284E-01    0.340E-02
DAV:  10    -0.400785238723E+03   -0.44168E-03   -0.67298E-04  5328   0.247E-01    0.293E-02
DAV:  11    -0.400785453497E+03   -0.21477E-03   -0.26966E-04  4520   0.273E-01    0.164E-02
DAV:  12    -0.400785909592E+03   -0.45609E-03   -0.41001E-04  4928   0.900E-02    0.145E-02
DAV:  13    -0.400786019031E+03   -0.10944E-03   -0.93324E-05  4464   0.106E-01    0.120E-02
DAV:  14    -0.400786276481E+03   -0.25745E-03   -0.61926E-05  4096   0.889E-02    0.883E-03
DAV:  15    -0.400786432488E+03   -0.15601E-03   -0.50222E-05  4128   0.907E-02    0.667E-03
DAV:  16    -0.400786505230E+03   -0.72742E-04   -0.17848E-05  3656   0.511E-02    0.420E-03
DAV:  17    -0.400786546414E+03   -0.41184E-04   -0.30559E-05  3840   0.525E-02    0.321E-03
DAV:  18    -0.400786549640E+03   -0.32254E-05   -0.12438E-05  3528   0.561E-02
   1 F= -.40078655E+03 E0= -.40078655E+03  d E =-.270575E-08

  FREE ENERGIE OF THE ION-ELECTRON SYSTEM (eV)
  ---------------------------------------------------
  free  energy   TOTEN  =      -400.78654964 eV

  energy  without entropy=     -400.78654964  energy(sigma->0) =     -400.78654964

 dipolmoment           0.000000      0.000000      0.217398 electrons x Angstroem

 POSITION                                       TOTAL-FORCE (eV/Angst)
 -----------------------------------------------------------------------------------
      2.41920      4.55659      8.24763        -0.007186     -0.042055     -0.038707
      4.36629      1.60808      7.36363         0.004954     -0.006268      0.002318
      1.10947      1.60755      7.67875        -0.012445      0.009445     -0.001568
      5.53420      4.47031      8.92895        -0.017667     -0.015695     -0.023788
      0.64728      2.18852      7.64347         0.008359     -0.002796     -0.000165
      2.54887      5.12771      8.70350         0.017216      0.018548      0.052370
      3.87550      2.15103      7.48898        -0.001302      0.006588      0.001567
      6.16563      4.85787      8.98660         0.004171     -0.013374      0.015030
      2.67201      0.41191      9.46959        -0.009414     -0.001579      0.037571
      5.82050      0.40843      9.68831         0.001752      0.015554     -0.018869
      2.50949      0.29103     10.18819         0.006038      0.004253     -0.030236
      5.81303      0.16385     10.39242         0.000733     -0.007630      0.016422
      1.08840      2.55193     10.87068        -0.008936      0.009464     -0.001136
      3.94276      2.46761     10.86982         0.007564      0.005540      0.008275
      4.55921      2.90801     10.92384        -0.007607     -0.010226     -0.021048
      6.98329      3.04479     10.91635         0.014600     -0.014051     -0.004150
      2.49999      1.80976     12.24471         0.000907     -0.008931     -0.037193
      5.77790      1.33885     12.70961        -0.000856      0.005413     -0.032106
      1.00318      0.98029     14.14393        -0.005783      0.006475     -0.011414
      4.04396      0.93031     14.16483         0.004808      0.003959     -0.010988
      2.50270      2.29159     14.31664        -0.002230      0.000211     -0.024508
      5.77762      2.29045     14.44008         0.002671     -0.007673     -0.022587
      0.91440      3.36461     14.86623         0.002488     -0.006092     -0.019543
      4.12757      3.22563     14.98430        -0.002469     -0.011470     -0.019042
      7.37439      5.16750     15.76817        -0.000931     -0.000504      0.031199
      4.14893      5.11175     16.03954         0.005871     -0.007883     -0.094515
      4.27883      0.30880     16.04732        -0.009010     -0.026721     -0.057698
      0.77328      0.36299     16.08252         0.011849     -0.025222     -0.065621
      2.49918      1.91725     16.49237        -0.004765     -0.004673     -0.029952
      5.78687      1.92900     16.63129         0.005708      0.032154     -0.049330
      4.13244      3.38589     17.12762         0.004141      0.027697     -0.032835
      0.91502      3.41569     17.14877        -0.004232     -0.004771     -0.016168
      2.51977      0.19149     17.38467        -0.003080     -0.012594     -0.028636
      2.46553      4.92464     17.42063         0.014453     -0.018226     -0.006090
      5.81904      4.89278     17.43175        -0.010058     -0.020415      0.001795
      5.77689      0.21956     17.77413         0.001302      0.009568      0.005142
      5.71396      6.28416     18.94706         0.024934      0.002362     -0.005044
      2.58687      6.29963     18.95889        -0.027104      0.021181     -0.019704
      7.04811      5.87295     20.65558         0.020350      0.006865      0.005147
      7.72315      5.53454     20.74931        -0.022987      0.002459      0.011979
      4.10473      6.02729     20.52857        -0.016888      0.053120      0.125972
      4.20151      5.31490     20.77146        -0.001852      0.074072     -0.034608
      0.91972      2.57239     13.14628        -0.000663      0.012511      0.061798
      4.11504      2.51097     13.18332         0.002774      0.018199      0.060245
      5.77457      0.26380     14.66710        -0.001401      0.004415      0.040048
      2.51629      0.26082     15.18972        -0.002155     -0.055433      0.061590
      2.50490      3.85094     15.80745         0.135728      0.019767      0.055953
      5.77877      3.82366     15.81038        -0.132243      0.021173      0.035345
      4.17451      1.36055     17.71538         0.016510      0.032615      0.047718
      0.88045      1.37997     17.77822        -0.003114      0.016645      0.044264
      4.14183      5.06180     18.37544         0.015902     -0.045938      0.066310
      7.37813      5.06969     18.54515        -0.000408     -0.000879      0.074449
      5.58864      5.10875     12.95802         0.000541      0.008950     -0.031824
      2.70899      5.13352     12.96700        -0.008985      0.011457     -0.055603
      2.67287      2.81405     19.85844         0.041357     -0.052593      0.021934
      5.56694      2.80400     19.95583        -0.051911     -0.036968     -0.039768
 -----------------------------------------------------------------------------------
    total drift:                               -0.005742      0.006586     -0.005634
```

The slab's point 2, which is its lowest:

```
       N       E                     dE             d eps       ncg     rms          rms(c)
DAV:   1    -0.400336692993E+03   -0.40034E+03   -0.72579E+01  4624   0.366E+01    0.222E+00
DAV:   2    -0.400827021224E+03   -0.49033E+00   -0.53110E+00  6680   0.152E+01    0.185E+00
DAV:   3    -0.400868764554E+03   -0.41743E-01   -0.24830E-01  6704   0.337E+00    0.163E+00
DAV:   4    -0.400817910684E+03    0.50854E-01   -0.11624E-01  6320   0.166E+00    0.152E-01
DAV:   5    -0.400819395140E+03   -0.14845E-02   -0.17113E-02  6712   0.673E-01    0.143E-01
DAV:   6    -0.400819070695E+03    0.32445E-03   -0.16047E-03  6240   0.328E-01    0.123E-01
DAV:   7    -0.400818833085E+03    0.23761E-03   -0.80823E-04  5776   0.255E-01    0.530E-02
DAV:   8    -0.400818876473E+03   -0.43388E-04   -0.40770E-04  5456   0.118E-01    0.199E-02
DAV:   9    -0.400818914738E+03   -0.38265E-04   -0.85307E-05  4472   0.872E-02    0.150E-02
DAV:  10    -0.400818935405E+03   -0.20668E-04   -0.25085E-05  3920   0.523E-02    0.105E-02
DAV:  11    -0.400818964903E+03   -0.29498E-04   -0.28282E-05  3864   0.519E-02    0.313E-03
DAV:  12    -0.400818972650E+03   -0.77473E-05   -0.63648E-06  3432   0.426E-02
   1 F= -.40081897E+03 E0= -.40081897E+03  d E =-.223575E-08

  FREE ENERGIE OF THE ION-ELECTRON SYSTEM (eV)
  ---------------------------------------------------
  free  energy   TOTEN  =      -400.81897265 eV

  energy  without entropy=     -400.81897265  energy(sigma->0) =     -400.81897265

 dipolmoment           0.000000      0.000000      0.219330 electrons x Angstroem

 POSITION                                       TOTAL-FORCE (eV/Angst)
 -----------------------------------------------------------------------------------
      2.43529      4.52051      8.26719         0.000989     -0.000188      0.001548
      4.37507      1.60781      7.39008        -0.000577      0.000116      0.004623
      1.09221      1.60960      7.66787        -0.004070     -0.000541      0.000122
      5.52074      4.40609      8.88654         0.000825     -0.005266     -0.018531
      0.64929      2.20521      7.63721         0.001891      0.005230      0.001041
      2.57831      5.03370      8.78627         0.004326     -0.019015      0.017441
      3.88326      2.15397      7.49761         0.001908     -0.000084      0.001173
      6.12983      4.80567      9.03663        -0.012087     -0.014226      0.015497
      2.66165      0.41712      9.48367        -0.004112     -0.000488      0.010385
      5.82596      0.42750      9.67174         0.000705      0.000343      0.000545
      2.50400      0.28465     10.20059         0.002147     -0.000723     -0.006936
      5.81601      0.16622     10.37038        -0.000787     -0.001445     -0.000175
      1.09850      2.53783     10.87265         0.000077      0.003805     -0.001410
      3.93601      2.45625     10.87430        -0.009337     -0.002875     -0.004700
      4.55919      2.88788     10.90862         0.004914      0.001627     -0.000922
      6.98687      3.02296     10.90917         0.000969     -0.002184      0.000280
      2.49999      1.80976     12.24471         0.002928     -0.008883     -0.028696
      5.77790      1.33885     12.70961        -0.001099      0.004640     -0.029000
      1.00318      0.98029     14.14393        -0.005309      0.007607     -0.009207
      4.04396      0.93031     14.16483         0.004557      0.005370     -0.009363
      2.50270      2.29159     14.31664        -0.002330      0.001501     -0.021630
      5.77762      2.29045     14.44008         0.001803     -0.004471     -0.018615
      0.91440      3.36461     14.86623         0.001283     -0.006609     -0.020112
      4.12757      3.22563     14.98430        -0.002507     -0.010800     -0.018620
      7.37439      5.16750     15.76817         0.000047      0.002133      0.020842
      4.14893      5.11175     16.03954         0.000970     -0.000617     -0.079604
      4.27883      0.30880     16.04732        -0.006658     -0.026599     -0.046371
      0.77328      0.36299     16.08252         0.007632     -0.022376     -0.042356
      2.49918      1.91725     16.49237        -0.004879     -0.010087     -0.014360
      5.78687      1.92900     16.63129         0.003720      0.022513     -0.033551
      4.13163      3.39293     17.11689        -0.000808     -0.008403      0.024296
      0.91377      3.41259     17.14491         0.001856     -0.000302      0.017107
      2.51879      0.18546     17.38157         0.000022      0.000203      0.003584
      2.46352      4.90799     17.43497        -0.009140      0.001584      0.006804
      5.82021      4.88355     17.44388         0.007042     -0.000969      0.008296
      5.77571      0.21870     17.78403         0.001776     -0.006845      0.005221
      5.71570      6.28218     18.95902        -0.003625     -0.002653      0.010793
      2.57924      6.30162     18.96196         0.007790     -0.001124      0.013086
      7.05013      5.90638     20.68198         0.014430     -0.002636     -0.005468
      7.71417      5.54996     20.78377        -0.013127     -0.006371      0.008145
      4.08568      6.18957     20.72857        -0.004797      0.023150      0.001142
      4.19261      5.46345     20.89904         0.005697     -0.021704      0.057323
      0.91972      2.57239     13.14628        -0.002934      0.013305      0.058331
      4.11504      2.51097     13.18332         0.010000      0.018912      0.055227
      5.77457      0.26380     14.66710        -0.002954     -0.004542      0.044228
      2.51629      0.26082     15.18972        -0.003131     -0.058928      0.069786
      2.50490      3.85094     15.80745         0.110137      0.040908      0.072071
      5.77877      3.82366     15.81038        -0.108566      0.041440      0.059677
      4.17440      1.36054     17.71796         0.001949     -0.003270      0.000663
      0.87930      1.38121     17.78400         0.006625     -0.004695     -0.013489
      4.14101      5.05656     18.38396         0.000193      0.015695     -0.051704
      7.37662      5.06885     18.57276         0.005953      0.000476     -0.030241
      5.58864      5.10875     12.95802        -0.001584      0.002323     -0.035172
      2.70899      5.13352     12.96700        -0.003885      0.003733     -0.052747
      2.68573      2.80111     19.87928        -0.031112      0.029528      0.015879
      5.55741      2.80466     19.95104         0.024253      0.013774     -0.012173
 -----------------------------------------------------------------------------------
    total drift:                                0.001285      0.003166     -0.059985
```

The whole job in r²SCAN+rVV10, with the crystal's run, took 37 minutes on a machine with 16 CPU cores. For each point the relaxation's driver returned the following. Its force is the largest on a free atom, after the crystal's are taken off.

| Point | Energy (eV) | Work added back (eV) | Largest force (eV/Å) | Surface energy (J/m²) | Expected further fall (J/m²) | Electronic cycles |
| --- | --- | --- | --- | --- | --- | --- |
| 1 | −400.7865 | −0.0035 | 0.134 | 0.0564 | 0.0047 | 18 |
| 2 | −400.8190 | −0.0020 | 0.075 | 0.0507 | 0.0023 | 12 |

At the lowest point, γ = (E_slab + W − N e_crystal)/2A = (−400.8190 + (−0.0020) − 56 × (−7.16239))/(2 × 43.15) = 0.00316 eV/Å², or 0.051 J/m². PET-MAD gave 0.040. The largest force on a held atom is 0.14 eV/Å. The relaxation ends here, since a further step is expected to gain under 0.004 J/m².

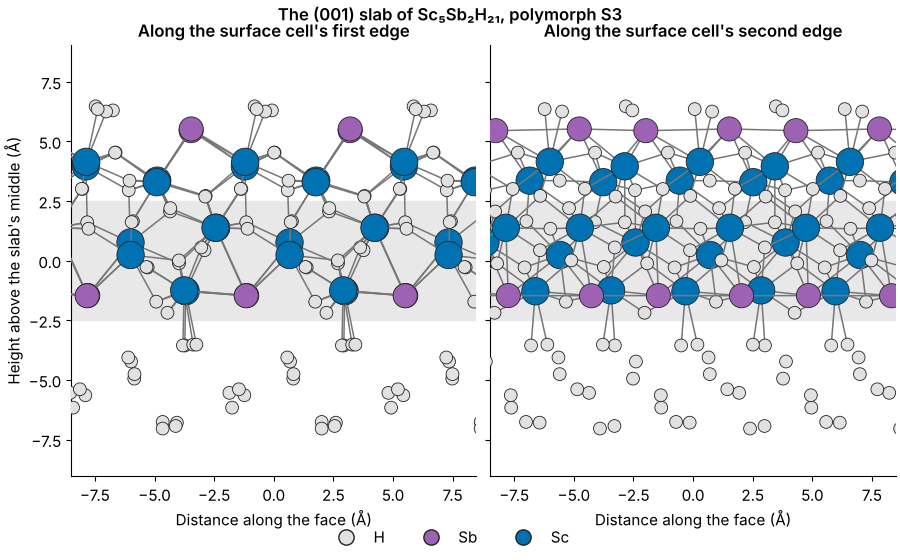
The (001) slab at its lowest point in DFT, seen edge on from two directions, with vacuum above and below. The grey band spans the atoms that were held where the crystal has them.

To test the thickness, the same cut is relaxed in PET-MAD with more repeats and a deeper skin of free atoms, in the cut's own symmetry. It returned:

| Atoms | Thickness (Å) | Energy (eV) | Crystal's energy per atom (eV) | γ (J/m²) |
| --- | --- | --- | --- | --- |
| 56 | 13.96 | −242.9362 | −4.341918 | 0.0392 |
| 112 | 29.18 | −486.0966 | −4.341918 | 0.0368 |
| 168 | 44.40 | −729.4919 | −4.341918 | −0.0092 |

The last repeat changes γ about as much as the one before, or more, so this test hasn't settled. The freed atoms may be relaxing as they would in the crystal, and not because of the face.

To test the mesh, the first point is run again on 5×5×1, with the crystal on 5×5×2. The crystal's energy and then the slab's:

```
  FREE ENERGIE OF THE ION-ELECTRON SYSTEM (eV)
  ---------------------------------------------------
  free  energy   TOTEN  =      -401.14227507 eV

  energy  without entropy=     -401.14227507  energy(sigma->0) =     -401.14227507

  FREE ENERGIE OF THE ION-ELECTRON SYSTEM (eV)
  ---------------------------------------------------
  free  energy   TOTEN  =      -400.83799986 eV

  energy  without entropy=     -400.83799986  energy(sigma->0) =     -400.83799986
```

With 0.0011 eV of work added back, they give 0.0567 J/m² against 0.0564, a change of +0.0003.

Once relaxed it has H outermost. The atom that moved most is H 1, by 1.46 Å. The atoms are numbered in the order of VASP's output. In the table x and y lie in the face and z is the height above the slab's middle, all in Å. The move is from the atom's place in the crystal, and a positive outward move is away from the middle. Neighbours are counted out to the bonds' cutoffs.

| Atom | x | y | z | Move | Outward | Neighbours in the crystal, as cut and relaxed |
| --- | --- | --- | --- | --- | --- | --- |
| H 1 | 2.435 | 4.521 | −6.163 | 1.455 | −0.817 | 0, 0, 0 |
| H 2 | 4.375 | 1.608 | −7.041 | 0.512 | +0.345 | 0, 0, 0 |
| H 3 | 1.092 | 1.610 | −6.763 | 0.596 | +0.169 | 0, 0, 0 |
| H 4 | 5.521 | 4.406 | −5.544 | 0.884 | −0.847 | 0, 0, 0 |
| H 5 | 0.649 | 2.205 | −6.793 | 1.044 | +0.441 | 0, 0, 0 |
| H 6 | 2.578 | 5.034 | −5.644 | 0.812 | −0.661 | 0, 0, 0 |
| H 7 | 3.883 | 2.154 | −6.933 | 1.097 | +0.809 | 0, 0, 0 |
| H 8 | 6.130 | 4.806 | −5.394 | 0.550 | −0.497 | 0, 0, 0 |
| H 9 | 2.662 | 0.417 | −4.947 | 0.105 | +0.010 | 0, 0, 0 |
| H 10 | 5.826 | 0.427 | −4.759 | 0.189 | +0.087 | 0, 0, 0 |
| H 11 | 2.504 | 0.285 | −4.230 | 0.105 | +0.017 | 0, 0, 0 |
| H 12 | 5.816 | 0.166 | −4.060 | 0.164 | +0.101 | 0, 0, 0 |
| H 13 | 1.099 | 2.538 | −3.558 | 0.029 | −0.011 | 1, 1, 1 |
| H 14 | 3.936 | 2.456 | −3.556 | 0.020 | −0.002 | 1, 1, 1 |
| H 15 | 4.559 | 2.888 | −3.522 | 0.021 | −0.008 | 1, 1, 1 |
| H 16 | 6.987 | 3.023 | −3.522 | 0.008 | 0.000 | 1, 1, 1 |
| H 17 | 2.500 | 1.810 | −2.186 | held |  | 2, 2, 2 |
| H 18 | 5.778 | 1.339 | −1.721 | held |  | 3, 3, 3 |
| H 19 | 1.003 | 0.980 | −0.287 | held |  | 3, 3, 3 |
| H 20 | 4.044 | 0.930 | −0.266 | held |  | 3, 3, 3 |
| H 21 | 2.503 | 2.292 | −0.114 | held |  | 4, 4, 4 |
| H 22 | 5.778 | 2.290 | 0.009 | held |  | 4, 4, 4 |
| H 23 | 0.914 | 3.365 | 0.436 | held |  | 3, 3, 3 |
| H 24 | 4.128 | 3.226 | 0.554 | held |  | 3, 3, 3 |
| H 25 | 7.374 | 5.168 | 1.337 | held |  | 3, 3, 3 |
| H 26 | 4.149 | 5.112 | 1.609 | held |  | 4, 4, 4 |
| H 27 | 4.279 | 0.309 | 1.617 | held |  | 3, 3, 3 |
| H 28 | 0.773 | 0.363 | 1.652 | held |  | 3, 3, 3 |
| H 29 | 2.499 | 1.917 | 2.062 | held |  | 4, 4, 4 |
| H 30 | 5.787 | 1.929 | 2.201 | held |  | 3, 3, 3 |
| H 31 | 4.132 | 3.393 | 2.686 | 0.009 | +0.004 | 4, 4, 4 |
| H 32 | 0.914 | 3.413 | 2.714 | 0.008 | −0.008 | 4, 4, 4 |
| H 33 | 2.519 | 0.185 | 2.951 | 0.012 | +0.003 | 4, 4, 4 |
| H 34 | 2.464 | 4.908 | 3.004 | 0.030 | +0.011 | 3, 3, 3 |
| H 35 | 5.820 | 4.884 | 3.013 | 0.033 | +0.011 | 3, 3, 3 |
| H 36 | 5.776 | 0.219 | 3.353 | 0.037 | −0.034 | 3, 3, 3 |
| H 37 | 5.716 | 6.282 | 4.528 | 0.046 | −0.030 | 3, 3, 3 |
| H 38 | 2.579 | 6.302 | 4.531 | 0.045 | −0.029 | 3, 3, 3 |
| H 39 | 7.050 | 5.906 | 6.251 | 0.049 | +0.009 | 1, 1, 1 |
| H 40 | 7.714 | 5.550 | 6.353 | 0.064 | −0.005 | 1, 1, 1 |
| H 41 | 4.086 | 6.190 | 6.298 | 0.515 | −0.458 | 0, 0, 0 |
| H 42 | 4.193 | 5.463 | 6.468 | 0.571 | −0.512 | 0, 0, 0 |
| Sc 43 | 0.920 | 2.572 | −1.284 | held |  | 10, 10, 10 |
| Sc 44 | 4.115 | 2.511 | −1.247 | held |  | 10, 10, 10 |
| Sc 45 | 5.775 | 0.264 | 0.236 | held |  | 9, 9, 9 |
| Sc 46 | 2.516 | 0.261 | 0.759 | held |  | 10, 10, 10 |
| Sc 47 | 2.505 | 3.851 | 1.377 | held |  | 10, 10, 10 |
| Sc 48 | 5.779 | 3.824 | 1.380 | held |  | 10, 10, 10 |
| Sc 49 | 4.174 | 1.361 | 3.287 | 0.010 | −0.010 | 9, 9, 9 |
| Sc 50 | 0.879 | 1.381 | 3.353 | 0.011 | −0.006 | 9, 9, 9 |
| Sc 51 | 4.141 | 5.057 | 3.953 | 0.064 | +0.064 | 9, 9, 9 |
| Sc 52 | 7.377 | 5.069 | 4.142 | 0.026 | −0.021 | 10, 10, 10 |
| Sb 53 | 5.589 | 5.109 | −1.473 | held |  | 7, 7, 7 |
| Sb 54 | 2.709 | 5.134 | −1.464 | held |  | 7, 7, 7 |
| Sb 55 | 2.686 | 2.801 | 5.449 | 0.048 | −0.011 | 6, 6, 6 |
| Sb 56 | 5.557 | 2.805 | 5.520 | 0.045 | +0.014 | 6, 6, 6 |

These are the cut slab's bonds that have an atom within 2 Å of the outermost ones, with the same pairs of atoms after relaxing.

| Bond | Count | Mean and range as cut (Å) | Relaxed (Å) |
| --- | --- | --- | --- |
| Sc–H | 8 | 2.157 (2.08 to 2.28) | 2.149 (2.08 to 2.29) |
| Sb–Sb | 2 | 3.237 (2.87 to 3.60) | 3.237 (2.87 to 3.60) |
| Sb–Sc | 8 | 3.097 (3.00 to 3.18) | 3.099 (2.99 to 3.21) |

The surface stress f is the face's pull on the crystal along it. VASP printed these stresses for the slab's lowest point and then for the crystal, where a negative one is tension. x and y are those of the coordinates above, in which the surface cell's edges are (6.473, 0.000) and (1.612, 6.666) Å.

```
  Direction    XX          YY          ZZ          XY          YZ          ZX
  in kB      -2.55320    -3.16944    -2.87527     0.16608     0.45981     0.08929

  Direction    XX          YY          ZZ          XY          YZ          ZX
  in kB      -6.29301    -6.26586    -6.46761     0.06445     0.04252    -0.01495
```

With the slab's cell of 1245.4 Å³, and the 656.8 Å³ that its atoms fill in the crystal, f = −0.01 (σ_slab V_slab − σ_crystal V_crystal)/2A in N/m. So f_xx = −0.01 × (−2.553 × 1245.4 − (−6.293) × 656.8)/(2 × 43.15) = −0.11 N/m, and likewise f_yy = −0.02 and f_xy = −0.02. Its principal values are −0.11 and −0.02 N/m. A positive value means that the face would shrink, and each is the mean of the slab's two sides.

At point 1, one step from the lowest, the slab's stress was:

```
  Direction    XX          YY          ZZ          XY          YZ          ZX
  in kB      -2.37396    -2.39017    -2.34063     0.20775     0.74315    -0.06090
```

That step changes a principal value by at most 0.09 N/m.

At the starting geometry the slab's stress and the crystal's on the finer mesh were:

```
  Direction    XX          YY          ZZ          XY          YZ          ZX
  in kB      -2.83521    -2.20423    -1.98179     0.19384     0.72117    -0.04394

  Direction    XX          YY          ZZ          XY          YZ          ZX
  in kB      -7.20571    -6.03923    -5.90200     0.04148    -0.00285    -0.02991
```

There f_xx, f_yy and f_xy are −0.14, −0.13 and −0.03 N/m on the usual mesh, and −0.14, −0.14 and −0.02 on the finer. The largest change of a principal value is 0.01 N/m.

The error bar of this face's principal stresses, in N/m, is 0.093 for the last step and 0.007 for the mesh, which combine as √(0.093² + 0.007²) = 0.093. It leaves out the thickness and the held atoms.

By Tersoff and Hamann's rule, an STM's current follows the density of the states between the Fermi level and the bias, at the tip. The tip is set to follow the density that those states have on average 2.5 Å above the outermost atom, or 8 times their largest near 5 Å if that is more. From VASP's partial densities the program returned:

| States | Window on the slab's zero (eV) | Levels in it | Density followed (e/Å³) | Lowest and highest tip (Å) | Corrugation (Å) |
| --- | --- | --- | --- | --- | --- |
| filled | −1.76 to −1.25 | 15 | 3.06e−05 | 0.31 and 2.97 | at least 2.66 |
| empty | −1.04 to −0.53 | 6 | 3.43e−06 | −0.80 and 2.99 | at least 3.79 |

The tip is kept between −2.0 and 5 Å. An image that rests on few levels depends on the k-mesh. A crystal with a gap would have to be doped, or be a thin film on a conductor, to be imaged.

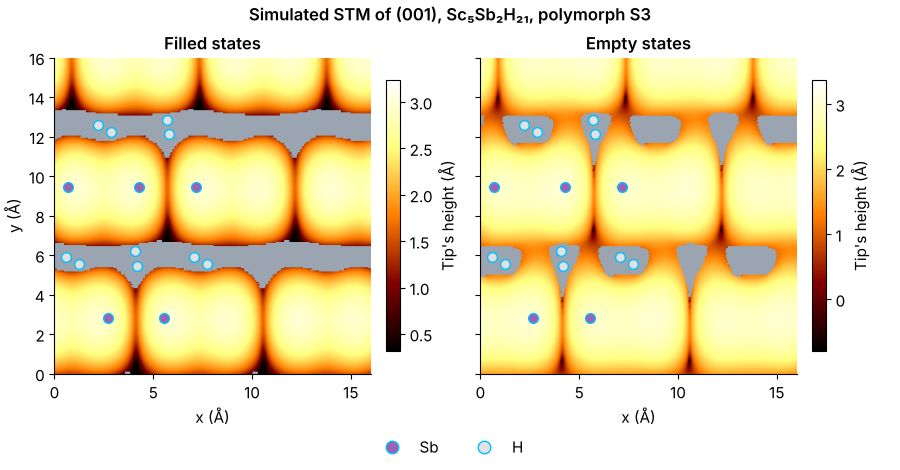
The (001) slab's upper side in a simulated constant-current STM, from its filled and empty states within 0.5 eV of the gap. Heights are from the outermost atom, and the atoms within 1.2 Å of that are marked in the left half. In the grey areas the tip came within 1.5 Å of an atom, or within 0.15 Å of its lowest allowed height, before it reached that current, and gaps of under about 1 Å between such areas are grey too.

### What the slabs give

| Face | DFT (J/m²) | PET-MAD (J/m²) | Ratio | 2γ in DFT (meV/Å²) |
| --- | --- | --- | --- | --- |
| (001) | 0.051 | 0.040 | 1.25 | 6.3 |

The errors of (001) in J/m² are 0.002 for further relaxation, 0.048 for the thickness and 0.000 for the mesh, which combine as √(0.002² + 0.048² + 0.000²) = 0.048. The error bars cover further relaxation, the thickness and the mesh. They don't cover the functional's own error.

The least work that parts the crystal along (001) is that of making two faces, 2γ = 0.101 J/m². A real crack takes more. Since that cut breaks no bond of the first shells, it is also the energy of peeling thick flakes apart there.

### Result

The one face calculated in r²SCAN+rVV10, (001), has 0.05 ± 0.05 J/m², with H outermost. Its cut breaks no bond of the crystal's first shells. Making two such faces takes 2γ = 0.10 J/m², or 6 meV/Å². PET-MAD gives 0.04 for it. The error bars cover further relaxation, the thickness and the mesh. They don't cover the functional's own error. In PET-MAD the 10 faces run from 0.04 to 0.73 J/m².

By PET-MAD's energies the equilibrium crystal has the most area on (001) (88% of its area), (010) (5%) and (111) (3%), with a mean of 0.11 J/m².

### Limits

The faces are clean, in vacuum and at 0 K, and have the crystal's own composition. A rearrangement that one shake missed, a reconstruction in a larger cell, another termination or adsorbed molecules could lower them. The two sides of (001) differ, so its energy is their mean. In PET-MAD an atom moves over 2 Å on (111), (110), (011) and (100), which may be a reaction. DFT didn't check that, and the ranking depends on it. PET-MAD's test of the thickness didn't settle on (001), so that part of its error bar is unsure.

## Band edges against the vacuum of Sc₅Sb₂H₂₁, polymorph S3

### Set-up

The slabs are cut from polymorph S3, as DFT relaxed it. The slabs are those of the surface energies, with the same indices.

A crystal's levels have no zero of their own, so a slab ties them to the vacuum. A thin slab's own levels are moved by its faces and by confinement, so the crystal's edges are carried into it instead, by the potential at the cores of the atoms in its middle. The ionisation energy runs from the valence top to the vacuum, and the electron affinity from the conduction bottom. Both depend on the face, through its dipole.

### The crystal

In r²SCAN+rVV10 on a 4×4×2 mesh, VASP printed the potential at each atom's core, and the levels at the k-points of the two edges:

```
 average (electrostatic) potential at core
       1 -34.2563       2 -34.0276       3 -34.0198       4 -36.1669       5 -34.5332
       6 -34.5607       7 -34.3993       8 -34.3980       9 -34.1918      10 -35.8886
      11 -34.3663      12 -34.1744      13 -34.3890      14 -33.2351      15 -34.5705
      16 -35.8939      17 -34.1762      18 -34.3661      19 -33.2006      20 -32.8591
      21 -36.1598      22 -34.2420      23 -33.9504      24 -34.3213      25 -36.0778
      26 -34.4707      27 -34.5051      28 -34.0105      29 -34.4387      30 -34.4460
      31 -34.6272      32 -34.4855      33 -34.0078      34 -34.4520      35 -34.0775
      36 -34.5016      37 -34.6234      38 -33.4832      39 -34.4851      40 -34.1706
      41 -33.1986      42 -36.0569      43-105.9292      44-106.2294      45-105.8023
      46-105.9743      47-105.7672      48-106.3963      49-106.1817      50-106.0274
      51-106.2440      52-105.8020      53 -89.3623      54 -89.6403      55 -89.3573
      56 -89.6824

 k-point     8 :       0.0000    0.5000    0.0000
  band No.  band energies     occupation 
    104       1.1654      2.00000
    105       1.4559      2.00000
    106       1.6565      2.00000
    107       2.8177      0.00000
    108       3.0360      0.00000
    109       3.1990      0.00000

 k-point    20 :       0.5000    0.5000    0.5000
  band No.  band energies     occupation 
    104       1.0143      2.00000
    105       1.0553      2.00000
    106       1.2119      2.00000
    107       1.9419      0.00000
    108       2.2042      0.00000
    109       2.9302      0.00000
```

The highest filled level is 1.657 eV and the lowest empty one 1.942, on the crystal's own zero. The band structure of this state, which has more k-points and is given with its DFT results, found its top 0.000 eV above the mesh's, so at 1.657 eV, and a gap of 0.285.

### The (001) face

The slab has 56 atoms in 1 repeat of the crystal, and as cut is 14.0 Å thick. No thicker one was run in DFT.

This is VASP's electrostatic energy of an electron, averaged over planes, on the slab's own zero. Each pair is a height above the slab's middle in Å and the energy in eV.

```
−13.93 3.020; −13.43 3.020; −12.93 3.020; −12.43 3.020; −11.93 3.020; −11.43 3.019; −10.93 3.019; −10.43 3.019; −9.93 3.018; −9.43 3.018; −8.93 3.015; −8.43 3.002; −7.93 2.924; −7.43 2.475; −6.93 1.321; −6.43 1.912; −5.93 1.998; −5.43 1.579; −4.93 1.925; −4.43 2.137; −3.93 1.490; −3.43 1.157; −2.93 1.960; −2.43 −0.383; −1.93 −7.134; −1.43 −13.543; −0.93 −9.850; −0.43 −4.274; 0.07 −5.553; 0.57 −7.859; 1.07 −9.311; 1.57 −8.213; 2.07 −3.006; 2.57 −2.888; 3.07 −8.009; 3.57 −10.217; 4.07 −8.789; 4.57 −5.651; 5.07 −5.333; 5.57 −5.641; 6.07 −2.773; 6.57 0.905; 7.07 3.198; 7.57 3.770; 8.07 3.901; 8.57 3.931; 9.07 3.938; 9.57 3.940; 10.07 3.940; 10.57 3.940; 11.07 3.940; 11.57 3.940; 12.07 3.940; 12.57 3.940; 13.07 3.940; 13.57 3.940; 14.07 3.940
```

The vacuum level, read 1.5 Å from the cell's edge, is 3.020 eV below the slab and 3.940 above it. It changes by 0.000 eV over the next 0.7 Å inward.

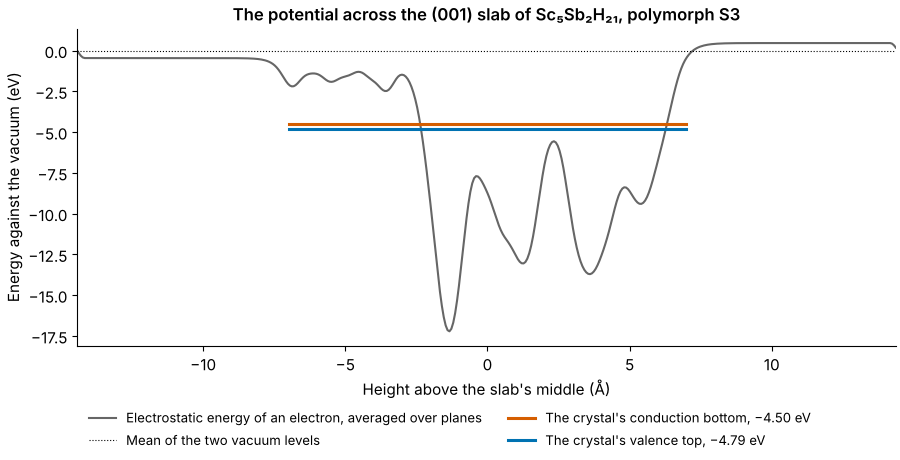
The potential across the (001) slab in r²SCAN+rVV10, with the crystal's band edges placed on it. The step at the cell's edge is the dipole correction.

VASP printed the potential at each atom's core, and the levels at the k-points of the slab's highest filled one and its lowest empty one:

```
 average (electrostatic) potential at core
       1 -38.0395       2 -38.1738       3 -38.1507       4 -38.0267       5 -38.1496
       6 -38.0287       7 -38.1777       8 -38.0251       9 -37.8544      10 -37.8064
      11 -37.8488      12 -37.7978      13 -39.2771      14 -39.1845      15 -39.1681
      16 -39.2581      17 -35.8847      18 -36.2035      19 -37.4476      20 -37.5102
      21 -37.2306      22 -37.2166      23 -37.4142      24 -37.1552      25 -36.4626
      26 -37.0313      27 -36.9754      28 -36.9854      29 -37.2589      30 -36.9577
      31 -36.8960      32 -36.9213      33 -37.2861      34 -37.1052      35 -37.1103
      36 -36.9774      37 -36.2337      38 -36.2292      39 -38.8666      40 -38.8724
      41 -38.1582      42 -38.1976      43-109.0089      44-108.7830      45-109.1649
      46-109.1835      47-108.7222      48-108.7480      49-108.8560      50-109.1431
      51-108.9560      52-109.3210      53 -92.6650      54 -92.6237      55 -92.2849
      56 -92.2780

 k-point     4 :       0.0000    0.2500    0.0000
  band No.  band energies     occupation 
    104      -1.8080      2.00000
    105      -1.5140      2.00000
    106      -1.2574      2.00000
    107      -0.0715      0.00000
    108       0.0611      0.00000
    109       0.2696      0.00000

 k-point    10 :       0.5000    0.5000    0.0000
  band No.  band energies     occupation 
    104      -1.9560      2.00000
    105      -1.8671      2.00000
    106      -1.7306      2.00000
    107      -1.0314      0.00000
    108      -0.7275      0.00000
    109      -0.0300      0.00000
```

The potential at each atom's core, in eV, is compared with that at the same site of the crystal. The atoms marked as inner give the shift between the two zeros, and the others show how far the face's influence reaches.

| Atom | Height (Å) | In the slab | In the crystal | Shift | Inner |
| --- | --- | --- | --- | --- | --- |
| H 2 | −7.04 | −38.174 | −34.505 | −3.669 |  |
| H 7 | −6.93 | −38.178 | −34.502 | −3.676 |  |
| H 5 | −6.79 | −38.150 | −34.571 | −3.579 |  |
| H 3 | −6.76 | −38.151 | −34.561 | −3.590 |  |
| H 1 | −6.16 | −38.039 | −34.366 | −3.673 |  |
| H 6 | −5.64 | −38.029 | −34.366 | −3.662 |  |
| H 4 | −5.54 | −38.027 | −34.485 | −3.542 |  |
| H 8 | −5.39 | −38.025 | −34.486 | −3.540 |  |
| H 9 | −4.95 | −37.854 | −34.439 | −3.416 |  |
| H 10 | −4.76 | −37.806 | −34.389 | −3.417 |  |
| H 11 | −4.23 | −37.849 | −34.452 | −3.397 |  |
| H 12 | −4.06 | −37.798 | −34.398 | −3.400 |  |
| H 13 | −3.56 | −39.277 | −36.167 | −3.110 |  |
| H 14 | −3.56 | −39.184 | −36.078 | −3.107 |  |
| H 15 | −3.52 | −39.168 | −36.057 | −3.111 |  |
| H 16 | −3.52 | −39.258 | −36.160 | −3.098 |  |
| H 17 | −2.19 | −35.885 | −32.859 | −3.026 | yes |
| H 18 | −1.72 | −36.203 | −33.199 | −3.005 | yes |
| Sb 53 | −1.47 | −92.665 | −89.682 | −2.983 | yes |
| Sb 54 | −1.46 | −92.624 | −89.640 | −2.983 | yes |
| Sc 43 | −1.28 | −109.009 | −106.027 | −2.981 | yes |
| Sc 44 | −1.25 | −108.783 | −105.802 | −2.981 | yes |
| H 19 | −0.29 | −37.448 | −34.471 | −2.977 | yes |
| H 20 | −0.27 | −37.510 | −34.533 | −2.977 | yes |
| H 21 | −0.11 | −37.231 | −34.256 | −2.974 | yes |
| H 22 | 0.01 | −37.217 | −34.242 | −2.975 | yes |
| Sc 45 | 0.24 | −109.165 | −106.182 | −2.983 | yes |
| H 23 | 0.44 | −37.414 | −34.446 | −2.968 | yes |
| H 24 | 0.55 | −37.155 | −34.192 | −2.963 | yes |
| Sc 46 | 0.76 | −109.183 | −106.229 | −2.954 | yes |
| H 25 | 1.34 | −36.463 | −33.483 | −2.979 | yes |
| Sc 47 | 1.38 | −108.722 | −105.767 | −2.955 | yes |
| Sc 48 | 1.38 | −108.748 | −105.802 | −2.946 | yes |
| H 26 | 1.61 | −37.031 | −34.176 | −2.855 | yes |
| H 27 | 1.62 | −36.975 | −34.011 | −2.965 | yes |
| H 28 | 1.65 | −36.985 | −34.020 | −2.966 | yes |
| H 29 | 2.06 | −37.259 | −34.321 | −2.938 | yes |
| H 30 | 2.20 | −36.958 | −34.008 | −2.950 | yes |
| H 31 | 2.69 | −36.896 | −34.028 | −2.868 |  |
| H 32 | 2.71 | −36.921 | −33.950 | −2.971 |  |
| H 33 | 2.95 | −37.286 | −34.399 | −2.887 |  |
| H 34 | 3.00 | −37.105 | −34.174 | −2.931 |  |
| H 35 | 3.01 | −37.110 | −34.171 | −2.940 |  |
| Sc 49 | 3.29 | −108.856 | −105.974 | −2.882 |  |
| Sc 50 | 3.35 | −109.143 | −106.244 | −2.899 |  |
| H 36 | 3.35 | −36.977 | −34.078 | −2.900 |  |
| Sc 51 | 3.95 | −108.956 | −105.929 | −3.027 |  |
| Sc 52 | 4.14 | −109.321 | −106.396 | −2.925 |  |
| H 37 | 4.53 | −36.234 | −33.235 | −2.999 |  |
| H 38 | 4.53 | −36.229 | −33.201 | −3.029 |  |
| Sb 55 | 5.45 | −92.285 | −89.362 | −2.923 |  |
| Sb 56 | 5.52 | −92.278 | −89.357 | −2.921 |  |
| H 39 | 6.25 | −38.867 | −35.894 | −2.973 |  |
| H 41 | 6.30 | −38.158 | −34.623 | −3.535 |  |
| H 40 | 6.35 | −38.872 | −35.889 | −2.984 |  |
| H 42 | 6.47 | −38.198 | −34.627 | −3.570 |  |

The 22 inner atoms' mean shift is −2.967 eV, with a scatter of 0.023 about a slope that, if it went on, would drop 0.11 eV from the middle to a side.

So the crystal's valence top lies at 1.657 + (−2.967) = −1.310 eV on the slab's zero. The ionisation energy is 3.480 − (−1.310) = 4.790 eV, as the mean of 4.33 below and 5.25 above. The electron affinity is that less the gap, 4.790 − 0.285 = 4.505 eV.

To test the mesh, the slab's starting geometry is run on 4×4×1 and on 5×5×1. The cores' potentials and the planar averages, on each in turn:

```
 average (electrostatic) potential at core
       1 -38.0591       2 -38.1815       3 -38.1563       4 -38.0206       5 -38.1535
       6 -38.0517       7 -38.1856       8 -38.0226       9 -37.8567      10 -37.8086
      11 -37.8479      12 -37.8001      13 -39.2742      14 -39.1874      15 -39.1856
      16 -39.2632      17 -35.8759      18 -36.2012      19 -37.4434      20 -37.5064
      21 -37.2247      22 -37.2108      23 -37.4125      24 -37.1479      25 -36.4779
      26 -37.0268      27 -36.9760      28 -36.9899      29 -37.2568      30 -36.9544
      31 -36.8765      32 -36.9346      33 -37.2951      34 -37.1201      35 -37.1260
      36 -36.9798      37 -36.2390      38 -36.2314      39 -38.8705      40 -38.8806
      41 -38.4324      42 -38.4738      43-109.0055      44-108.7772      45-109.1634
      46-109.1796      47-108.7173      48-108.7375      49-108.8352      50-109.1115
      51-108.8970      52-109.2680      53 -92.6614      54 -92.6187      55 -92.2661
      56 -92.2674

−12.93 3.014; −11.43 3.015; −9.93 3.016; −8.43 3.001; −6.93 1.342; −5.43 1.604; −3.93 1.503; −2.43 −0.382; −0.93 −9.847; 0.57 −7.856; 2.07 −3.012; 3.57 −10.325; 5.07 −5.301; 6.57 1.189; 8.07 3.900; 9.57 3.936; 11.07 3.934; 12.57 3.932

 average (electrostatic) potential at core
       1 -38.0681       2 -38.1906       3 -38.1656       4 -38.0296       5 -38.1629
       6 -38.0609       7 -38.1947       8 -38.0317       9 -37.8644      10 -37.8184
      11 -37.8554      12 -37.8102      13 -39.2879      14 -39.1992      15 -39.1977
      16 -39.2772      17 -35.8889      18 -36.2149      19 -37.4575      20 -37.5220
      21 -37.2376      22 -37.2236      23 -37.4086      24 -37.1604      25 -36.4740
      26 -37.0355      27 -36.9872      28 -36.9971      29 -37.2615      30 -36.9572
      31 -36.8810      32 -36.9183      33 -37.3004      34 -37.1198      35 -37.1273
      36 -36.9786      37 -36.2389      38 -36.2299      39 -38.8656      40 -38.8754
      41 -38.4246      42 -38.4658      43-109.0181      44-108.7938      45-109.1811
      46-109.1946      47-108.7208      48-108.7394      49-108.8363      50-109.1110
      51-108.8964      52-109.2690      53 -92.6805      54 -92.6381      55 -92.2573
      56 -92.2554

−12.93 3.006; −11.43 3.007; −9.93 3.008; −8.43 2.993; −6.93 1.333; −5.43 1.595; −3.93 1.494; −2.43 −0.393; −0.93 −9.863; 0.57 −7.868; 2.07 −3.015; 3.57 −10.322; 5.07 −5.291; 6.57 1.205; 8.07 3.915; 9.57 3.952; 11.07 3.951; 12.57 3.949
```

The vacuum level less the inner cores' mean is 3.473 − (−61.662) = 65.135 eV on the first, and 3.477 − (−61.672) = 65.149 on the second.

At each point of the relaxation the driver returned the mean vacuum level and the held cores' mean potential, in eV.

| Point | Vacuum | Cores | Difference |
| --- | --- | --- | --- |
| 1 | 3.473 | −61.662 | 65.135 |
| 2 | 3.480 | −61.665 | 65.145 |

For both energies the error in eV is 0.023 for the inner cores' scatter, 0.111 for the field inside, 0.010 for the last step of the relaxation and 0.014 for the mesh, which combine as √(0.023² + 0.111² + 0.010² + 0.014²) = 0.115. The slab's highest filled level lies 0.05 eV above the crystal's valence top. Within the atoms' spheres it is 53% Sb p, 32% Sc d and 8% Sb s, with 60% on the 34% of the atoms that lie within 2.5 Å of the outermost. The slab's lowest empty level lies 0.01 eV below the crystal's conduction bottom. Within the atoms' spheres it is 49% Sc d, 34% Sb p and 7% Sb s, with 11% on the 34% of the atoms that lie within 2.5 Å of the outermost.

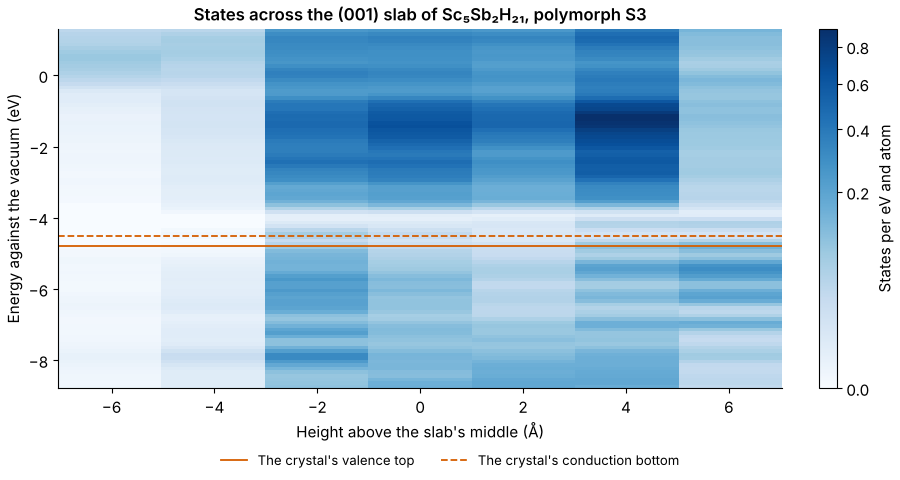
The density of states in slices across the (001) slab in r²SCAN+rVV10, counting only what lies within the atoms' spheres, with each atom shared between its two nearest slices. It comes from a 4×4×1 mesh with each level broadened by a Gaussian of 0.1 eV, so edges are blurred and a wide band can show false dips. The colour scale is stretched at its low end, so that faint states show.

These are the states per eV and atom near the edges, by slices of height in Å. Energies are in eV from the crystal's valence top.

| Energy | −7.0 to −5.0 | −5.0 to −3.0 | −3.0 to −1.0 | −1.0 to 1.0 | 1.0 to 3.0 | 3.0 to 5.0 | 5.0 to 7.0 |
| --- | --- | --- | --- | --- | --- | --- | --- |
| −2.35 | 0.000 | 0.004 | 0.195 | 0.118 | 0.083 | 0.120 | 0.084 |
| −2.15 | 0.000 | 0.003 | 0.117 | 0.093 | 0.079 | 0.156 | 0.168 |
| −1.95 | 0.000 | 0.002 | 0.104 | 0.065 | 0.039 | 0.071 | 0.052 |
| −1.75 | 0.001 | 0.006 | 0.198 | 0.096 | 0.038 | 0.049 | 0.042 |
| −1.55 | 0.001 | 0.005 | 0.211 | 0.096 | 0.050 | 0.110 | 0.170 |
| −1.35 | 0.000 | 0.004 | 0.216 | 0.108 | 0.047 | 0.121 | 0.195 |
| −1.15 | 0.000 | 0.003 | 0.215 | 0.108 | 0.033 | 0.067 | 0.104 |
| −0.95 | 0.000 | 0.004 | 0.253 | 0.126 | 0.047 | 0.109 | 0.173 |
| −0.75 | 0.000 | 0.003 | 0.176 | 0.093 | 0.063 | 0.184 | 0.270 |
| −0.55 | 0.000 | 0.002 | 0.143 | 0.071 | 0.054 | 0.198 | 0.276 |
| −0.35 | 0.000 | 0.001 | 0.142 | 0.057 | 0.033 | 0.077 | 0.104 |
| −0.15 | 0.000 | 0.000 | 0.118 | 0.045 | 0.025 | 0.074 | 0.109 |
| 0.05 | 0.000 | 0.000 | 0.044 | 0.019 | 0.015 | 0.077 | 0.111 |
| 0.25 | 0.000 | 0.000 | 0.050 | 0.024 | 0.007 | 0.014 | 0.015 |
| 0.45 | 0.000 | 0.000 | 0.041 | 0.019 | 0.008 | 0.022 | 0.023 |
| 0.65 | 0.000 | 0.000 | 0.006 | 0.006 | 0.009 | 0.048 | 0.053 |
| 0.85 | 0.000 | 0.000 | 0.003 | 0.003 | 0.002 | 0.005 | 0.004 |
| 1.05 | 0.000 | 0.001 | 0.052 | 0.065 | 0.041 | 0.055 | 0.011 |
| 1.25 | 0.000 | 0.002 | 0.149 | 0.186 | 0.136 | 0.226 | 0.036 |
| 1.45 | 0.000 | 0.003 | 0.196 | 0.222 | 0.163 | 0.299 | 0.043 |
| 1.65 | 0.000 | 0.003 | 0.177 | 0.217 | 0.159 | 0.314 | 0.042 |
| 1.85 | 0.000 | 0.005 | 0.290 | 0.348 | 0.208 | 0.433 | 0.057 |
| 2.05 | 0.000 | 0.004 | 0.328 | 0.385 | 0.248 | 0.558 | 0.076 |
| 2.25 | 0.000 | 0.005 | 0.403 | 0.433 | 0.276 | 0.559 | 0.069 |
| 2.45 | 0.000 | 0.006 | 0.418 | 0.426 | 0.269 | 0.587 | 0.069 |
| 2.65 | 0.000 | 0.006 | 0.369 | 0.409 | 0.242 | 0.536 | 0.066 |

### The hybrid's correction

A semilocal functional usually puts a crystal's filled levels too high and its gap too narrow. The effect of the hybrid HSE06 is found on a thin slab of 56 atoms cut on (001) and relaxed in PET-MAD, and on the crystal. Each is run in both functionals at one geometry, cutoff (500 eV) and mesh, so that those errors cancel. The slab gives the move of the valence top against the vacuum, and the crystal the change of the gap.

The thin slab in r²SCAN+rVV10, with its cycles, its levels at the two edges and its planar average:

```
       N       E                     dE             d eps       ncg     rms          rms(c)
DAV:   1    -0.400909503821E+03   -0.40091E+03   -0.53258E+00  2865   0.205E+01    0.252E+00
DAV:   2    -0.400759862800E+03    0.14964E+00   -0.46861E-01  3285   0.221E+01    0.180E+00
DAV:   3    -0.400647092700E+03    0.11277E+00   -0.40288E-01  3300   0.301E+01    0.558E-01
DAV:   4    -0.400657096077E+03   -0.10003E-01   -0.15093E-01  3285   0.398E+00    0.418E-01
DAV:   5    -0.400657652330E+03   -0.55625E-03   -0.81473E-03  3255   0.964E-01    0.334E-01
DAV:   6    -0.400657620440E+03    0.31891E-04   -0.67994E-03  3120   0.139E+00    0.802E-02
DAV:   7    -0.400657566437E+03    0.54003E-04   -0.22597E-03  2880   0.301E-01    0.709E-02
DAV:   8    -0.400657612070E+03   -0.45633E-04   -0.36965E-04  3165   0.134E-01    0.649E-02
DAV:   9    -0.400657727120E+03   -0.11505E-03   -0.50600E-04  2775   0.544E-01    0.308E-02
DAV:  10    -0.400657991308E+03   -0.26419E-03   -0.37769E-04  2745   0.124E-01    0.263E-02
DAV:  11    -0.400658154356E+03   -0.16305E-03   -0.22181E-04  2310   0.275E-01    0.195E-02
DAV:  12    -0.400658420423E+03   -0.26607E-03   -0.32756E-04  2160   0.128E-01    0.169E-02
DAV:  13    -0.400658552621E+03   -0.13220E-03   -0.12950E-04  2250   0.143E-01    0.117E-02
DAV:  14    -0.400658662319E+03   -0.10970E-03   -0.51227E-05  2220   0.819E-02    0.903E-03
DAV:  15    -0.400658731473E+03   -0.69153E-04   -0.80874E-06  1635   0.401E-02    0.738E-03
DAV:  16    -0.400658815639E+03   -0.84166E-04   -0.11168E-04  1980   0.705E-02    0.627E-03
DAV:  17    -0.400658857763E+03   -0.42125E-04   -0.68577E-06  1740   0.339E-02    0.514E-03
DAV:  18    -0.400658877237E+03   -0.19473E-04   -0.16122E-05  1890   0.701E-02    0.552E-03
DAV:  19    -0.400658869670E+03    0.75670E-05   -0.51862E-06  1530   0.748E-02
   1 F= -.40065887E+03 E0= -.40065887E+03  d E =-.206189E-32

 k-point     3 :       0.0000    0.3333    0.0000
  band No.  band energies     occupation 
    104      -1.7934      2.00000
    105      -1.5274      2.00000
    106      -1.2384      2.00000
    107      -0.1111      0.00000
    108       0.0778      0.00000
    109       0.2348      0.00000

 k-point     4 :       0.3333    0.3333    0.0000
  band No.  band energies     occupation 
    104      -1.9505      2.00000
    105      -1.8643      2.00000
    106      -1.4719      2.00000
    107      -0.4906      0.00000
    108      -0.2184      0.00000
    109      -0.0508      0.00000

−13.93 2.998; −13.43 2.998; −12.93 2.998; −12.43 2.999; −11.93 2.999; −11.43 2.999; −10.93 2.999; −10.43 2.999; −9.93 3.000; −9.43 3.000; −8.93 2.998; −8.43 2.985; −7.93 2.905; −7.43 2.441; −6.93 1.324; −6.43 1.859; −5.93 1.909; −5.43 1.586; −4.93 1.946; −4.43 2.127; −3.93 1.485; −3.43 1.130; −2.93 1.936; −2.43 −0.402; −1.93 −7.157; −1.43 −13.571; −0.93 −9.879; −0.43 −4.301; 0.07 −5.580; 0.57 −7.883; 1.07 −9.328; 1.57 −8.226; 2.07 −3.021; 2.57 −2.940; 3.07 −8.107; 3.57 −10.323; 4.07 −8.756; 4.57 −5.488; 5.07 −5.280; 5.57 −5.642; 6.07 −2.904; 6.57 1.221; 7.07 3.307; 7.57 3.813; 8.07 3.933; 8.57 3.961; 9.07 3.968; 9.57 3.970; 10.07 3.969; 10.57 3.968; 11.07 3.968; 11.57 3.967; 12.07 3.966; 12.57 3.965; 13.07 3.965; 13.57 3.964; 14.07 3.964
```

The crystal in r²SCAN+rVV10:

```
       N       E                     dE             d eps       ncg     rms          rms(c)
DAV:   1    -0.401109904052E+03   -0.40111E+03   -0.50109E+00  2910   0.111E+01    0.219E+00
DAV:   2    -0.400940126800E+03    0.16978E+00   -0.37576E-01  3285   0.388E+01    0.778E-01
DAV:   3    -0.400955053817E+03   -0.14927E-01   -0.23357E-01  3270   0.332E+00    0.412E-01
DAV:   4    -0.400956138184E+03   -0.10844E-02   -0.16745E-02  3300   0.224E+00    0.249E-01
DAV:   5    -0.400957068274E+03   -0.93009E-03   -0.43375E-03  3225   0.816E-01    0.566E-02
DAV:   6    -0.400957057314E+03    0.10960E-04   -0.87366E-04  2985   0.338E-01    0.392E-02
DAV:   7    -0.400957025749E+03    0.31565E-04   -0.14535E-04  2340   0.862E-02    0.211E-02
DAV:   8    -0.400956999969E+03    0.25780E-04   -0.79020E-05  2220   0.843E-02    0.601E-03
DAV:   9    -0.400956998551E+03    0.14178E-05   -0.26269E-05  2040   0.568E-02
   1 F= -.40095700E+03 E0= -.40095700E+03  d E =-.241938E-31

 k-point     3 :       0.0000    0.3333    0.0000
  band No.  band energies     occupation 
    104       1.1656      2.00000
    105       1.4495      2.00000
    106       1.6659      2.00000
    107       2.8281      0.00000
    108       3.0191      0.00000
    109       3.1897      0.00000

 k-point     4 :       0.3333    0.3333    0.0000
  band No.  band energies     occupation 
    104       1.0287      2.00000
    105       1.0780      2.00000
    106       1.4493      2.00000
    107       2.4793      0.00000
    108       2.7057      0.00000
    109       2.9072      0.00000
```

The thin slab in HSE06, with its cycles, its levels at the two edges and its planar average:

```
       N       E                     dE             d eps       ncg     rms          rms(c)
DAV:   1    -0.304465799271E+03   -0.30447E+03   -0.61690E+00  3300   0.427E+01    0.282E+00
DAV:   2    -0.304306612898E+03    0.15919E+00   -0.74613E-01  2700   0.201E+01    0.214E+00
DAV:   3    -0.304127971642E+03    0.17864E+00   -0.17799E+00  3240   0.605E+01    0.141E+00
DAV:   4    -0.304094048655E+03    0.33923E-01   -0.36174E-01  3300   0.677E+00    0.613E-01
DAV:   5    -0.304106783214E+03   -0.12735E-01   -0.66833E-02  3060   0.355E+00    0.513E-01
DAV:   6    -0.304100121044E+03    0.66622E-02   -0.29676E-02  3300   0.566E+00    0.253E-01
DAV:   7    -0.304101102185E+03   -0.98114E-03   -0.71399E-03  2400   0.568E-01    0.205E-01
DAV:   8    -0.304099769932E+03    0.13323E-02   -0.14553E-03  3300   0.867E-01    0.905E-02
DAV:   9    -0.304099831667E+03   -0.61736E-04   -0.19964E-03  2940   0.592E-01    0.282E-02
DAV:  10    -0.304099999284E+03   -0.16762E-03   -0.32728E-04  3300   0.744E-02    0.296E-02
DAV:  11    -0.304100137126E+03   -0.13784E-03   -0.71934E-05  2940   0.121E-01    0.424E-02
DAV:  12    -0.304100089986E+03    0.47141E-04   -0.89868E-05  3300   0.242E-01    0.162E-02
DAV:  13    -0.304100206589E+03   -0.11660E-03   -0.46306E-05  2460   0.599E-02    0.736E-03
DAV:  14    -0.304100252298E+03   -0.45709E-04   -0.14696E-05  2700   0.259E-02    0.371E-03
DAV:  15    -0.304100318220E+03   -0.65923E-04   -0.17764E-05  2400   0.680E-02    0.829E-03
DAV:  16    -0.304100365406E+03   -0.47185E-04   -0.77257E-06  2160   0.531E-02    0.382E-03
DAV:  17    -0.304100391749E+03   -0.26343E-04   -0.14303E-05  2640   0.728E-02    0.586E-03
DAV:  18    -0.304100400915E+03   -0.91663E-05   -0.15970E-06  1860   0.187E-02    0.488E-03
DAV:  19    -0.304100421250E+03   -0.20335E-04   -0.49629E-06  2520   0.438E-02    0.134E-03
DAV:  20    -0.304100430202E+03   -0.89525E-05   -0.17997E-06  2220   0.194E-02    0.186E-03
DAV:  21    -0.304100433808E+03   -0.36056E-05   -0.80880E-07  1680   0.843E-03
   1 F= -.30410043E+03 E0= -.30410043E+03  d E =-.141284E-43

 k-point     3 :       0.0000    0.3333    0.0000
  band No.  band energies     occupation 
    104      -1.9921      2.00000
    105      -1.7366      2.00000
    106      -1.3900      2.00000
    107       0.2076      0.00000
    108       0.3816      0.00000
    109       0.5803      0.00000

 k-point     4 :       0.3333    0.3333    0.0000
  band No.  band energies     occupation 
    104      -2.1640      2.00000
    105      -2.0728      2.00000
    106      -1.6290      2.00000
    107      -0.2722      0.00000
    108       0.0498      0.00000
    109       0.2039      0.00000

−13.93 2.994; −13.43 2.994; −12.93 2.994; −12.43 2.994; −11.93 2.994; −11.43 2.994; −10.93 2.993; −10.43 2.993; −9.93 2.993; −9.43 2.993; −8.93 2.990; −8.43 2.977; −7.93 2.894; −7.43 2.427; −6.93 1.304; −6.43 1.836; −5.93 1.882; −5.43 1.553; −4.93 1.910; −4.43 2.088; −3.93 1.442; −3.43 1.090; −2.93 1.913; −2.43 −0.418; −1.93 −7.184; −1.43 −13.604; −0.93 −9.912; −0.43 −4.326; 0.07 −5.612; 0.57 −7.948; 1.07 −9.418; 1.57 −8.306; 2.07 −3.068; 2.57 −2.981; 3.07 −8.170; 3.57 −10.387; 4.07 −8.792; 4.57 −5.490; 5.07 −5.236; 5.57 −5.575; 6.07 −2.842; 6.57 1.276; 7.07 3.357; 7.57 3.862; 8.07 3.983; 8.57 4.012; 9.07 4.019; 9.57 4.021; 10.07 4.021; 10.57 4.021; 11.07 4.021; 11.57 4.021; 12.07 4.021; 12.57 4.021; 13.07 4.021; 13.57 4.021; 14.07 4.021
```

The crystal in HSE06:

```
       N       E                     dE             d eps       ncg     rms          rms(c)
DAV:   1    -0.304484998935E+03   -0.30448E+03   -0.47438E+00  2790   0.459E+01    0.269E+00
DAV:   2    -0.304386862111E+03    0.98137E-01   -0.11784E+00  3300   0.209E+01    0.215E+00
DAV:   3    -0.304134143651E+03    0.25272E+00   -0.77842E-01  3285   0.645E+01    0.950E-01
DAV:   4    -0.304172758094E+03   -0.38614E-01   -0.33654E-01  3300   0.646E+00    0.607E-01
DAV:   5    -0.304181792336E+03   -0.90342E-02   -0.28923E-02  3300   0.436E+00    0.510E-01
DAV:   6    -0.304171199639E+03    0.10593E-01   -0.25547E-02  3255   0.643E+00    0.223E-01
DAV:   7    -0.304173636626E+03   -0.24370E-02   -0.13943E-02  3270   0.592E-01    0.242E-01
DAV:   8    -0.304171270167E+03    0.23665E-02   -0.32152E-03  3150   0.168E+00    0.582E-02
DAV:   9    -0.304171558221E+03   -0.28805E-03   -0.23554E-03  3300   0.639E-01    0.565E-02
DAV:  10    -0.304171570459E+03   -0.12238E-04   -0.50509E-04  3195   0.307E-01    0.429E-02
DAV:  11    -0.304171611034E+03   -0.40574E-04   -0.31650E-04  3225   0.176E-01    0.658E-02
DAV:  12    -0.304171398484E+03    0.21255E-03   -0.18787E-04  2640   0.585E-01    0.200E-02
DAV:  13    -0.304171430343E+03   -0.31859E-04   -0.37786E-04  3060   0.168E-01    0.247E-02
DAV:  14    -0.304171414432E+03    0.15912E-04   -0.27142E-05  2280   0.241E-01    0.127E-02
DAV:  15    -0.304171417555E+03   -0.31235E-05   -0.48183E-05  2370   0.699E-02
   1 F= -.30417142E+03 E0= -.30417142E+03  d E =-.502414E-49

 k-point     3 :       0.0000    0.3333    0.0000
  band No.  band energies     occupation 
    104       0.9868      2.00000
    105       1.2729      2.00000
    106       1.5262      2.00000
    107       3.1757      0.00000
    108       3.3543      0.00000
    109       3.5640      0.00000

 k-point     4 :       0.3333    0.3333    0.0000
  band No.  band energies     occupation 
    104       0.8434      2.00000
    105       0.8842      2.00000
    106       1.3077      2.00000
    107       2.7273      0.00000
    108       2.9932      0.00000
    109       3.1958      0.00000
```

| eV | r²SCAN+rVV10 | HSE06 |
| --- | --- | --- |
| Slab (3×3×1): vacuum level | 3.482 | 3.508 |
| Slab: highest filled level | −1.238 | −1.390 |
| Slab: their difference | 4.720 | 4.898 |
| Crystal (3×3×1): highest filled level | 1.666 | 1.526 |
| Crystal: lowest empty level | 2.479 | 2.727 |
| Crystal: gap on that mesh | 0.813 | 1.201 |

HSE06 changes the ionisation energy by 4.898 − 4.720 = +0.178 eV, and the gap by +0.388 eV, to 0.67. The electron affinity therefore changes by −0.210 eV. These changes are applied to every face, which assumes that the thin slab's levels respond as the crystal's do. As a test, the thin slab's own gap goes from 0.747 to 1.118 eV, a change that differs from the crystal's by 0.017 eV. That is taken as the error of the shift, though it tests the gap and not the valence top alone.

### The alignment

| Face | Ionisation energy, r²SCAN+rVV10 (eV) | Electron affinity (eV) | Ionisation energy, shifted by HSE06 (eV) | Electron affinity (eV) |
| --- | --- | --- | --- | --- |
| (001) | 4.79 | 4.50 | 4.97 | 4.29 |

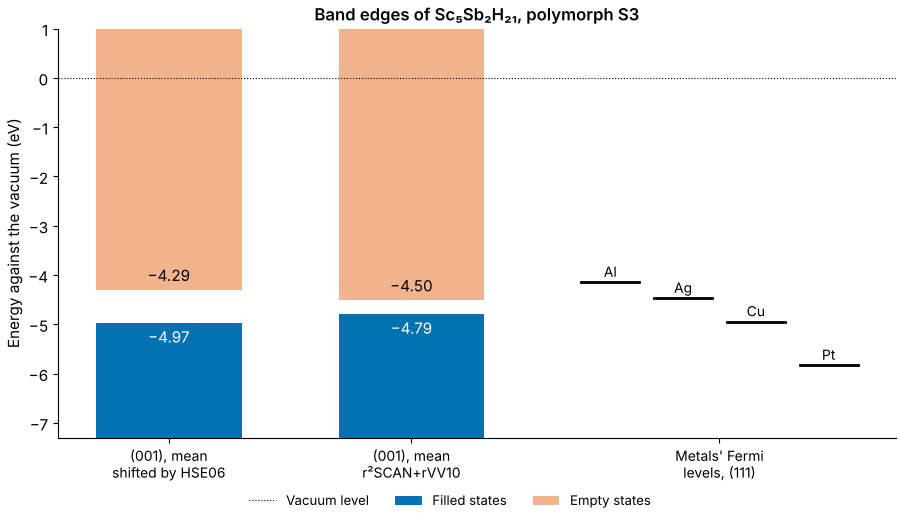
The band edges against the vacuum, face by face, beside the Fermi levels of metals as calculated in r²SCAN+rVV10. A mean is that of a slab's two unlike sides.

In r²SCAN+rVV10 the (001) slab has no state as much as 0.15 eV inside the crystal's gap, on its k-mesh.

By the Schottky–Mott rule a metal of work function Φ has a barrier of Φ less the affinity for electrons, and of the ionisation energy less Φ for holes. A negative barrier means that carriers spill in. Real interfaces have states of their own, which draw the barriers toward a common value. The metals' work functions come from (111) slabs, calculated in r²SCAN+rVV10 by the same method. For each, the Fermi level and the planar average were:

```
Al, 9 layers, 20×20×1 mesh

 E-fermi :   4.0038     XC(G=0):  -7.6679     alpha+bet : -9.9940

−14.64 8.146; −13.14 8.146; −11.64 8.032; −10.14 3.371; −8.64 −3.695; −7.14 −11.490; −5.64 3.044; −4.14 −6.661; −2.64 −9.401; −1.14 3.188; 0.36 −9.142; 1.86 −6.858; 3.36 3.047; 4.86 −11.383; 6.36 −4.547; 7.86 2.814; 9.36 −13.411; 10.86 7.278; 12.36 8.130; 13.86 8.147; 15.36 8.145
```

So Al has 8.146 − (4.004) = 4.14 eV.

```
Ag, 9 layers, 20×20×1 mesh

 E-fermi :   3.0705     XC(G=0):  -8.9833     alpha+bet : -6.3007

−15.12 7.538; −13.62 7.537; −12.12 7.489; −10.62 5.384; −9.12 −10.134; −7.62 −4.396; −6.12 2.654; −4.62 −13.264; −3.12 0.235; −1.62 −0.237; −0.12 −13.071; 1.38 2.918; 2.88 −5.026; 4.38 −9.917; 5.88 3.656; 7.38 −9.875; 8.88 −4.741; 10.38 3.585; 11.88 7.450; 13.38 7.536; 14.88 7.538
```

So Ag has 7.538 − (3.070) = 4.47 eV.

```
Cu, 10 layers, 22×22×1 mesh

 E-fermi :   1.7365     XC(G=0):  -9.4817     alpha+bet : -7.3724

−14.81 6.679; −13.31 6.674; −11.81 6.627; −10.31 4.255; −8.81 −5.879; −7.31 −8.695; −5.81 −1.137; −4.31 0.255; −2.81 −7.567; −1.31 −7.301; 0.19 0.661; 1.69 −1.623; 3.19 −9.003; 4.69 −5.147; 6.19 1.355; 7.69 −3.765; 9.19 −9.046; 10.69 5.743; 12.19 6.656; 13.69 6.675; 15.19 6.680
```

So Cu has 6.679 − (1.736) = 4.94 eV.

```
Pt, 9 layers, 20×20×1 mesh

 E-fermi :   4.3449     XC(G=0): -10.1580     alpha+bet : -9.2344

−14.69 10.172; −13.19 10.170; −11.69 10.127; −10.19 6.765; −8.69 −10.223; −7.19 −10.721; −5.69 3.965; −4.19 −12.144; −2.69 −10.215; −1.19 3.995; 0.31 −12.902; 1.81 −9.117; 3.31 3.831; 4.81 −13.684; 6.31 −8.427; 7.81 4.113; 9.31 −14.334; 10.81 9.616; 12.31 10.164; 13.81 10.171; 15.31 10.172
```

So Pt has 10.172 − (4.345) = 5.83 eV.

The barriers are those on (001), as the mean of its two sides, in the HSE06-shifted levels, whose ionisation energy is 4.97 eV and affinity 4.29 eV.

| Metal | Φ on (111) (eV) | Barrier for electrons (eV) | Barrier for holes (eV) |
| --- | --- | --- | --- |
| Al | 4.14 | −0.15 | 0.83 |
| Ag | 4.47 | 0.17 | 0.50 |
| Cu | 4.94 | 0.65 | 0.02 |
| Pt | 5.83 | 1.53 | −0.86 |

### Wall times

VASP, r²SCAN+rVV10: the crystal of 56 atoms on a 4×4×2 mesh took 14 minutes on a machine with 16 CPU cores. VASP, HSE06 and r²SCAN+rVV10 together: the crystal of 56 atoms on a 3×3×1 mesh took 32 minutes on a machine with 60 CPU cores. VASP, HSE06 and r²SCAN+rVV10 together: the thin slab of 56 atoms on a 3×3×1 mesh took 88 minutes on a machine with 60 CPU cores.

### Result

On (001), the lowest of the faces that give band edges in DFT, the ionisation energy is 4.97 ± 0.12 eV and the electron affinity 4.29 ± 0.12 eV in the HSE06-shifted levels, with a gap of 0.67 eV. These are the means of its two unlike sides. The error in eV is 0.023 for the inner cores' scatter, 0.111 for the field inside, 0.010 for the last step of the relaxation, 0.014 for the mesh and 0.017 for the hybrid's shift, which combine as √(0.023² + 0.111² + 0.010² + 0.014² + 0.017²) = 0.116, and leaves out the functional's own. In r²SCAN+rVV10 they are 4.79 and 4.50 eV, which shows how much the functional matters.

By the Schottky–Mott rule, which ignores the interface's own states, the barrier for electrons from Al is none, and that for holes from Pt is none. Water's redox levels weren't simulated, so nothing is claimed about splitting it.

### Limits

The faces are clean and in vacuum. Water, adsorbates or another termination add dipoles, which would move these levels. Spin–orbit coupling is left out, and would move an edge that lies on a heavy element.

## Adsorption of small molecules on Sc₅Sb₂H₂₁, polymorph S3

### Set-up

The slabs are cut from polymorph S3, as DFT relaxed it. Its indices are those of the surface energies.

The adsorption energy is E = E_both − E_slab − E_molecule, which is negative where the molecule binds. It bears on how the crystal takes to air, and on its use as a sensor or a catalyst.

The face is (001), on its best cut. It is the upper side of the (001) slab, whose other side differs and isn't searched. It is in a slab of 112 atoms whose surface cell is 12.95 by 6.86 Å at 76.4°, with one molecule in it. The sites are searched in PET-MAD, an open machine-learned potential trained on r²SCAN, with the D3 dispersion correction added. In each try the molecule is turned at random, lowered at a random place until it touches, and relaxed together with 36 of the slab's atoms. Those over 4 Å under the top are held. Water is also started split, as OH and H. A molecule counts as split if its own bonds have changed. After each try the molecule is taken away and the face relaxed again. If that lies over 0.05 eV under the clean face, the molecule has also set off a change of the face, and E_slab is the changed face's energy. A try doesn't count if it gains over 6 eV, if it only swaps an H with the slab, or if the molecule or a piece of it ends over 4.5 Å from the slab.

### The search

PET-MAD returned −486.0034 eV for the clean slab, and the following for the molecules alone.

| Molecule | Energy (eV) | Bonds (Å) |
| --- | --- | --- |
| H₂O | −15.3019 | O–H 0.96, O–H 0.96 |
| CO₂ | −24.7570 | C–O 1.16, C–O 1.16 |
| CO | −16.0395 | O–C 1.13 |
| NH₃ | −20.7768 | N–H 1.01, N–H 1.01, N–H 1.01 |

#### H₂O

The contacts are the shortest distance from each of the molecule's elements to the slab, and name the molecule's atom first. The height is its mean above the face's outermost atom.

| Started | Ended | Energy (eV) | E_slab (eV) | Adsorption energy (eV) | Its bonds (Å) | Closest contacts (Å) | Height (Å) | Face's largest move (Å) | Counts |
| --- | --- | --- | --- | --- | --- | --- | --- | --- | --- |
| split | split | −501.6180 | −486.0034 | −0.313 | O–H 1.00 | O–H 0.97, H–H 1.57 | −1.97 | 1.98 | no: it only swapped an H with the slab |
| split | split | −501.6124 | −486.0034 | −0.307 | O–H 0.96 | O–H 0.97, H–H 1.54 | −0.55 | 2.31 | no: it only swapped an H with the slab |
| whole | whole | −501.5868 | −486.0034 | −0.281 | O–H 0.96, O–H 0.97 | H–H 2.33, O–H 2.34 | 1.33 | 0.35 | yes |
| whole | whole | −501.5828 | −486.0034 | −0.277 | O–H 0.96, O–H 0.97 | O–H 2.28, H–H 2.30 | 1.15 | 0.48 | yes |
| whole | whole | −501.5805 | −486.0034 | −0.275 | O–H 0.96, O–H 0.97 | H–H 2.29, O–H 2.32 | 1.32 | 0.41 | yes |
| whole | whole | −501.5707 | −486.0034 | −0.265 | O–H 0.96, O–H 0.97 | O–H 2.41, H–H 2.48 | 1.44 | 0.27 | yes |
| whole | whole | −501.5698 | −486.0034 | −0.264 | O–H 0.96, O–H 0.97 | O–H 2.37, H–H 2.41 | 1.40 | 0.40 | yes |
| whole | whole | −501.5692 | −486.0034 | −0.264 | O–H 0.96, O–H 0.97 | O–H 2.31, H–H 2.34 | 1.30 | 0.42 | yes |
| split | whole | −501.5621 | −486.0034 | −0.257 | O–H 0.96, O–H 0.97 | O–H 2.26, H–H 2.48 | 1.42 | 0.37 | yes |
| whole | whole | −501.5592 | −486.0034 | −0.254 | O–H 0.96, O–H 0.97 | O–H 2.30, H–H 2.58 | 1.46 | 0.27 | yes |
| whole | whole | −501.5500 | −486.0034 | −0.245 | O–H 0.96, O–H 0.97 | O–H 2.37, H–H 2.67 | 1.52 | 0.41 | yes |
| whole | whole | −501.5410 | −486.0034 | −0.236 | O–H 0.96, O–H 0.97 | H–H 2.39, O–H 2.50 | 1.80 | 0.16 | yes |
| whole | whole | −501.4955 | −486.0034 | −0.190 | O–H 0.96, O–H 0.97 | O–H 2.38, H–H 2.46 | 2.08 | 0.22 | yes |
| whole | whole | −501.4595 | −486.0034 | −0.154 | O–H 0.96, O–H 0.96 | H–H 2.40, O–H 2.49 | 2.12 | 0.15 | yes |
| whole | whole | −501.4590 | −486.0034 | −0.154 | O–H 0.96, O–H 0.96 | H–H 2.40, O–H 2.55 | 1.75 | 0.25 | yes |
| whole | whole | −501.4566 | −486.0034 | −0.151 | O–H 0.96, O–H 0.96 | H–H 2.34, O–H 2.55 | 1.71 | 0.26 | yes |
| whole | whole | −501.4392 | −486.0034 | −0.134 | O–H 0.96, O–H 0.96 | H–H 2.47, O–H 2.78 | 1.84 | 0.24 | yes |
| split | split | −501.4072 | −486.0034 | −0.102 | O–H 0.97 | O–H 0.97, H–H 1.55 | −0.20 | 2.81 | no: it only swapped an H with the slab |
| split | split | −501.1946 | −486.0034 | 0.111 | O–H 0.97 | H–H 0.80, O–H 1.00 | −2.04 | 1.52 | no: it only swapped an H with the slab |
| split | split | −500.9327 | −486.0034 | 0.373 | O–H 0.97 | H–H 0.80, O–Sc 2.19 | −1.35 | 0.92 | yes |
| split | split | −500.8426 | −486.0034 | 0.463 | O–H 0.96 | H–Sb 1.69, O–Sb 2.00 | 0.73 | 0.29 | yes |
| split | split | −500.8100 | −486.0034 | 0.495 | O–H 0.97 | H–H 0.75, O–Sb 2.00 | 0.49 | 2.22 | yes |
| split | split | −500.7454 | −486.0034 | 0.560 | O–H 0.96 | H–Sb 1.70, O–Sb 2.00 | 0.74 | 0.26 | yes |
| split | split | −500.7345 | −486.0034 | 0.571 | O–H 0.96 | H–Sb 1.69, O–Sb 2.00 | 0.70 | 0.27 | yes |
| split | split | −500.7285 | −486.0034 | 0.577 | O–H 0.96 | H–Sb 1.79, O–Sb 2.00 | 0.21 | 0.39 | yes |
| split | split | −500.3804 | −486.0034 | 0.925 | O–H 0.97 | H–H 0.81, O–Sb 2.00 | 0.18 | 0.52 | yes |
| split | split | −500.3603 | −486.0034 | 0.945 | O–H 0.96 | H–Sb 1.97, O–Sb 2.00 | 0.08 | 0.33 | yes |
| split | split | −500.3054 | −486.0034 | 1.000 | O–H 0.97 | H–H 0.79, O–Sb 2.00 | 0.22 | 0.52 | yes |

#### CO₂

| Started | Ended | Energy (eV) | E_slab (eV) | Adsorption energy (eV) | Its bonds (Å) | Closest contacts (Å) | Height (Å) | Face's largest move (Å) | Counts |
| --- | --- | --- | --- | --- | --- | --- | --- | --- | --- |
| whole | whole | −511.0716 | −486.0034 | −0.311 | C–O 1.16, C–O 1.16 | O–H 2.73, C–H 3.75 | 2.38 | 0.12 | yes |
| whole | whole | −511.0611 | −486.0034 | −0.301 | C–O 1.16, C–O 1.16 | O–H 2.76, C–H 3.23 | 2.39 | 0.11 | yes |
| whole | whole | −511.0559 | −486.0034 | −0.295 | C–O 1.16, C–O 1.16 | O–H 2.80, C–H 2.99 | 2.32 | 0.06 | yes |
| whole | whole | −511.0554 | −486.0034 | −0.295 | C–O 1.16, C–O 1.16 | C–H 2.79, O–H 2.82 | 2.39 | 0.12 | yes |
| whole | whole | −511.0486 | −486.0034 | −0.288 | C–O 1.16, C–O 1.16 | O–H 2.69, C–H 3.12 | 2.46 | 0.14 | yes |
| whole | whole | −511.0473 | −486.0034 | −0.287 | C–O 1.16, C–O 1.16 | O–H 2.78, C–H 3.09 | 2.37 | 0.11 | yes |
| whole | whole | −511.0473 | −486.0034 | −0.287 | C–O 1.16, C–O 1.16 | O–H 2.71, C–H 3.69 | 2.38 | 0.08 | yes |
| whole | whole | −511.0437 | −486.0034 | −0.283 | C–O 1.16, C–O 1.16 | O–H 2.84, C–H 2.88 | 2.59 | 0.15 | yes |
| whole | whole | −511.0390 | −486.0034 | −0.279 | C–O 1.16, C–O 1.16 | O–H 3.19, C–Sb 3.77 | 2.42 | 0.06 | yes |
| whole | whole | −511.0301 | −486.0034 | −0.270 | C–O 1.16, C–O 1.16 | O–H 2.70, C–H 2.94 | 2.52 | 0.11 | yes |
| whole | whole | −511.0291 | −486.0034 | −0.269 | C–O 1.16, C–O 1.16 | O–H 2.81, C–H 3.54 | 2.59 | 0.09 | yes |
| whole | whole | −511.0122 | −486.0034 | −0.252 | C–O 1.16, C–O 1.16 | O–H 2.68, C–H 3.37 | 2.73 | 0.10 | yes |
| whole | whole | −511.0025 | −486.0034 | −0.242 | C–O 1.16, C–O 1.16 | C–H 2.98, O–H 2.99 | 2.65 | 0.17 | yes |
| whole | whole | −510.9815 | −486.0034 | −0.221 | C–O 1.16, C–O 1.16 | O–H 2.91, C–H 2.91 | 2.49 | 0.09 | yes |

#### CO

| Started | Ended | Energy (eV) | E_slab (eV) | Adsorption energy (eV) | Its bonds (Å) | Closest contacts (Å) | Height (Å) | Face's largest move (Å) | Counts |
| --- | --- | --- | --- | --- | --- | --- | --- | --- | --- |
| whole | whole | −502.1828 | −486.0034 | −0.140 | O–C 1.13 | C–H 3.12, O–H 4.12 | 2.49 | 0.05 | yes |
| whole | whole | −502.1825 | −486.0034 | −0.140 | O–C 1.13 | C–H 3.35, O–Sb 4.14 | 2.53 | 0.12 | yes |
| whole | whole | −502.1676 | −486.0034 | −0.125 | O–C 1.13 | C–H 3.03, O–H 3.09 | 2.31 | 0.09 | yes |
| whole | whole | −502.1617 | −486.0034 | −0.119 | O–C 1.13 | C–H 3.01, O–H 3.16 | 2.76 | 0.11 | yes |
| whole | whole | −502.1591 | −486.0034 | −0.116 | O–C 1.13 | C–H 2.91, O–H 3.85 | 2.53 | 0.10 | yes |
| whole | whole | −502.1561 | −486.0034 | −0.113 | O–C 1.13 | C–H 3.06, O–H 3.18 | 2.59 | 0.10 | yes |
| whole | whole | −502.1540 | −486.0034 | −0.111 | O–C 1.13 | O–H 3.03, C–H 3.07 | 2.69 | 0.08 | yes |
| whole | whole | −502.1538 | −486.0034 | −0.111 | O–C 1.13 | C–H 3.04, O–H 3.26 | 2.48 | 0.06 | yes |
| whole | whole | −502.1537 | −486.0034 | −0.111 | O–C 1.13 | C–H 2.95, O–H 3.91 | 2.91 | 0.14 | yes |
| whole | whole | −502.1475 | −486.0034 | −0.105 | O–C 1.13 | C–H 3.03, O–H 3.58 | 2.83 | 0.12 | yes |
| whole | whole | −502.1414 | −486.0034 | −0.099 | O–C 1.13 | O–H 3.46, C–Sb 3.78 | 2.80 | 0.10 | yes |
| whole | whole | −502.1391 | −486.0034 | −0.096 | O–C 1.13 | O–H 3.51, C–Sb 3.89 | 2.50 | 0.11 | yes |
| whole | whole | −502.1317 | −486.0034 | −0.089 | O–C 1.13 | O–H 3.54, C–H 4.00 | 2.91 | 0.11 | yes |
| whole | whole | −502.1315 | −486.0034 | −0.089 | O–C 1.13 | O–H 3.09, C–H 3.44 | 2.68 | 0.08 | yes |

#### NH₃

| Started | Ended | Energy (eV) | E_slab (eV) | Adsorption energy (eV) | Its bonds (Å) | Closest contacts (Å) | Height (Å) | Face's largest move (Å) | Counts |
| --- | --- | --- | --- | --- | --- | --- | --- | --- | --- |
| whole | whole | −507.0338 | −486.0034 | −0.254 | N–H 1.01, N–H 1.01, N–H 1.02 | N–H 2.09, H–H 2.47 | 1.51 | 0.43 | yes |
| whole | whole | −507.0275 | −486.0034 | −0.247 | N–H 1.01, N–H 1.01, N–H 1.02 | N–H 2.22, H–H 2.43 | 1.70 | 0.73 | yes |
| whole | whole | −506.9850 | −486.0034 | −0.205 | N–H 1.01, N–H 1.01, N–H 1.01 | N–H 2.69, H–H 2.89 | 2.18 | 0.17 | yes |
| whole | whole | −506.9564 | −486.0034 | −0.176 | N–H 1.01, N–H 1.01, N–H 1.02 | H–H 2.86, N–H 3.10 | 2.37 | 0.11 | yes |
| whole | whole | −506.9556 | −486.0034 | −0.175 | N–H 1.01, N–H 1.01, N–H 1.01 | H–H 2.46, N–H 2.60 | 2.26 | 0.25 | yes |
| whole | whole | −506.9469 | −486.0034 | −0.167 | N–H 1.01, N–H 1.01, N–H 1.02 | H–Sb 3.09, N–H 3.78 | 2.49 | 0.10 | yes |
| whole | whole | −506.9386 | −486.0034 | −0.158 | N–H 1.01, N–H 1.01, N–H 1.01 | N–H 3.06, H–H 3.12 | 2.52 | 0.15 | yes |
| whole | whole | −506.9375 | −486.0034 | −0.157 | N–H 1.01, N–H 1.01, N–H 1.01 | H–H 2.63, N–H 2.91 | 2.34 | 0.13 | yes |
| whole | whole | −506.9221 | −486.0034 | −0.142 | N–H 1.01, N–H 1.01, N–H 1.01 | H–Sb 3.09, N–H 3.94 | 2.61 | 0.09 | yes |
| whole | whole | −506.9205 | −486.0034 | −0.140 | N–H 1.01, N–H 1.01, N–H 1.02 | H–H 2.88, N–H 3.50 | 2.54 | 0.06 | yes |
| whole | whole | −506.9110 | −486.0034 | −0.131 | N–H 1.01, N–H 1.01, N–H 1.01 | H–H 3.06, N–H 3.77 | 2.39 | 0.09 | yes |
| whole | whole | −506.8905 | −486.0034 | −0.110 | N–H 1.01, N–H 1.01, N–H 1.01 | H–H 2.49, N–H 3.01 | 2.17 | 0.16 | yes |
| whole | whole | −506.8773 | −486.0034 | −0.097 | N–H 1.01, N–H 1.01, N–H 1.01 | H–H 2.39, N–H 3.04 | 2.47 | 0.07 | yes |
| whole | whole | −506.8735 | −486.0034 | −0.093 | N–H 1.01, N–H 1.01, N–H 1.01 | H–H 2.68, N–H 3.46 | 2.66 | 0.16 | yes |

For the most strongly bound try, CO₂, E = −511.0716 − (−486.0034) − (−24.7570) = −0.311 eV. The whole search took 14 minutes on a machine with 60 CPU cores.

### Result

| Molecule | PET-MAD (eV) | Closest contacts (Å) |
| --- | --- | --- |
| CO₂ | −0.31 | O–H 2.73, C–H 3.75 |
| H₂O | −0.28 | H–H 2.33, O–H 2.34 |
| NH₃ | −0.25 | N–H 2.09, H–H 2.47 |
| CO | −0.14 | C–H 3.12, O–H 4.12 |
| H₂O, split | 0.37 | H–H 0.80, O–Sc 2.19 |

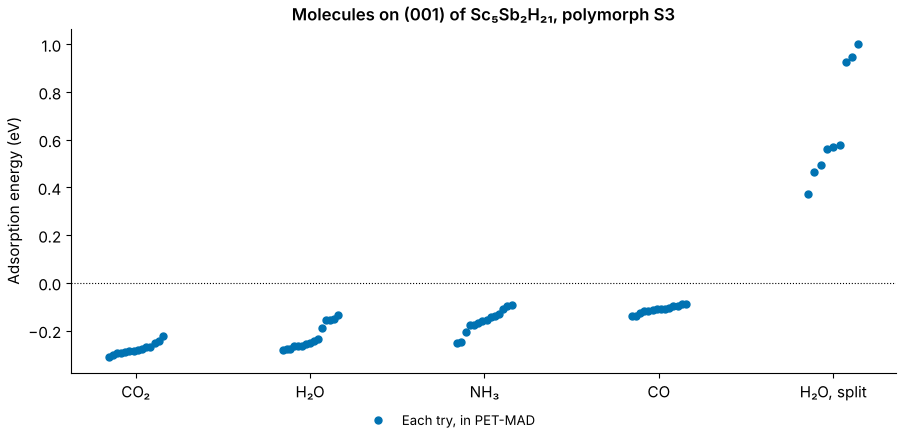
The adsorption energy at the end of each try that counts. Below zero the molecule is bound.

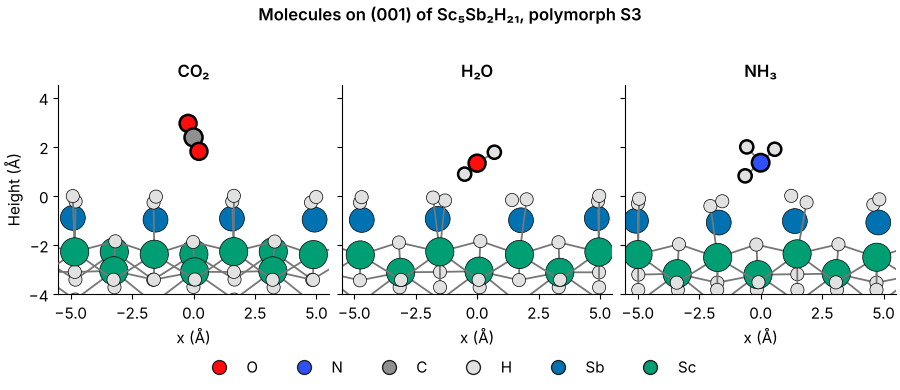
The geometries of the most strongly bound molecules in PET-MAD, seen along y, with a slice of the slab 7.2 Å deep. The molecule's atoms have heavy outlines and are drawn in front, and heights are from the face's outermost atom, which can lie outside the slice.

### Limits

These are static energies at 0 K for one molecule in each cell, with no zero-point energy or entropy. No barrier to splitting was calculated, and a search from random starts can miss the lowest site. Molecules with a spin, such as O₂, were left out, as PET-MAD has none. CO₂ was only started straight, and its lowest try stayed nearly so. Bent and bonded to the face, it might bind far more strongly. No try has a value in DFT, so these have no error bar.
